# Simulated properties of Cs16ScGaFeCoH28, polymorph S29

The nominal charges in Cs16ScGaFeCoH28 are Cs +1, Sc +3, Ga +3, Fe +3, Co +3 and H -1. A structure search gave the polymorphs and their orderings their names. “The learned potential” is the interatomic potential of that search. Our DFT code, like VASP, is a plane-wave DFT code. r²SCAN+EpsX is a hybrid whose share of exact exchange is set by the crystal's calculated ε∞. These logs supplement a report on the compound, whose other calculations supply the inputs that aren't derived here.

S29, an ordered state, as relaxed in r²SCAN+rVV10 with no U, in fractional coordinates:
P1; a 8.238, b 12.261, c 13.027, α 114.4, β 96.8, γ 105.5
Cs 0.045 0.166 0.310
Cs 0.884 0.006 0.975
Cs 0.067 0.741 0.171
Cs 0.334 0.861 0.960
Cs 0.587 0.703 0.315
Cs 0.400 0.541 0.985
Cs 0.615 0.253 0.164
Cs 0.848 0.336 0.920
Cs 0.786 0.649 0.860
Cs 0.585 0.483 0.511
Cs 0.534 0.905 0.652
Cs 0.530 0.069 0.368
Cs 0.268 0.117 0.849
Cs 0.063 0.973 0.507
Cs 0.046 0.443 0.656
Cs 0.040 0.596 0.412
Sc 0.432 0.299 0.680
Ga 0.201 0.391 0.173
Fe 0.927 0.800 0.672
Co 0.702 0.866 0.150
H 0.191 0.518 0.170
H 0.008 0.297 0.145
H 0.305 0.429 0.301
H 0.312 0.826 0.407
H 0.782 0.928 0.287
H 0.887 0.901 0.133
H 0.717 0.738 0.134
H 0.687 0.996 0.160
H 0.629 0.804 0.016
H 0.509 0.823 0.164
H 0.778 0.516 0.180
H 0.824 0.338 0.407
H 0.298 0.330 0.079
H 0.272 0.078 0.150
H 0.829 0.743 0.534
H 0.745 0.759 0.706
H 0.924 0.943 0.706
H 0.082 0.583 0.922
H 0.534 0.360 0.846
H 0.673 0.357 0.663
H 0.439 0.128 0.651
H 0.317 0.234 0.512
H 0.194 0.257 0.714
H 0.427 0.475 0.715
H 0.596 0.083 0.911
H 0.021 0.854 0.806
H 0.115 0.841 0.643
H 0.932 0.659 0.643
Cs has 4 to 9 H at 2.78–3.43 Å (uncounted ones from 3.41); Sc has 6 H at 1.96–2.04 Å; Ga has 4 H at 1.58–1.59 Å; Fe has 6 H at 1.59–1.64 Å; Co has 6 H at 1.53–1.59 Å.
By those neighbours, the Cs polyhedra share corners, edges and faces with one another and form a three-dimensional network; no two Sc share an anion; no two Ga share an anion; no two Fe share an anion; no two Co share an anion. All the bonds between cations and anions together form a three-dimensional network.

A calculation below may use another cell or other axes, or relax the structure again.

## Magnetism of Cs16ScGaFeCoH28, polymorph S29

These runs look for the magnetic ground state. They fix a Hubbard U, try several fillings of the open shells, and go on to compare spin orders where there are any to compare.

Starting structure, polymorph S29 (state S52), as r²SCAN+rVV10 relaxed it
atoms  volume (Å³ an atom)
48     23.335

Our DFT code, linear response in r²SCAN+U, polymorph S29, in a first state, with U in = Co 4.0 eV, Fe 4.0 eV, cell repeated 1×1×1
Crystal: 48 atoms, lattice volume = 1120.071 Å³
Fe (atom 29 and its equivalents): n₀ = 6.0599, χ₀ = -0.1487 eV⁻¹, χ = -0.0898 eV⁻¹, U = 4.412 eV
Co (atom 30 and its equivalents): n₀ = 7.9076, χ₀ = -0.3283 eV⁻¹, χ = -0.1051 eV⁻¹, U = 6.473 eV

Our DFT code, linear response in r²SCAN+U, polymorph S29, in the lowest state of an earlier search, with U in = Co 6.47 eV, Fe 4.41 eV, cell repeated 1×1×1
Crystal: 48 atoms, lattice volume = 1120.071 Å³
Fe (atom 29 and its equivalents): n₀ = 6.7788, χ₀ = -0.3121 eV⁻¹, χ = -0.1098 eV⁻¹, U = 5.902 eV
Co (atom 30 and its equivalents): n₀ = 7.8875, χ₀ = -0.3183 eV⁻¹, χ = -0.1054 eV⁻¹, U = 6.348 eV

Our DFT code, linear response in r²SCAN+U, polymorph S29, in the lowest state of the search below, with U in = Co 6.35 eV, Fe 5.9 eV, cell repeated 1×1×1
Crystal: 48 atoms, lattice volume = 1120.071 Å³
Fe (atom 29 and its equivalents): n₀ = 6.7612, χ₀ = -0.2781 eV⁻¹, χ = -0.1047 eV⁻¹, U = 5.951 eV
Co (atom 30 and its equivalents): n₀ = 7.8886, χ₀ = -0.3189 eV⁻¹, χ = -0.1054 eV⁻¹, U = 6.351 eV

U by element, polymorph S29. The U used comes from the state before the last search, as the mean over that element's sites, and the last column is how far it moves when recalculated in that search's lowest state
element  U used (eV)  from             change (eV)
Co       6.35         linear response  0.0
Fe       5.9          linear response  0.05

Occupation-matrix control in r²SCAN+U, polymorph S29, Fe with 5 electrons: 5 of 5 starts converged (the shell has 1 high-spin filling), and the lowest 5 are listed
start                        above lowest (eV an ion)  gap (eV)  moments (μB)
↑ xz yz xy, ↓ xz xy          0.0000                    2.76      Fe +1.21 Co +0.00
↑ xz yz xy, ↓ yz xy          0.0000                    2.76      Fe +1.21 Co +0.00
↑ xz yz x2-y2 xy, ↓ xz       0.2766                    0.32      Fe +2.31 Co +0.03
↑ xz yz x2-y2 xy, ↓ xy       0.3368                    0.22      Fe +2.31 Co +0.04
↑ z2 xz yz x2-y2 xy, ↓ none  0.6692                    1.23      Fe +3.04 Co +0.03

Occupation-matrix control in r²SCAN+U, polymorph S29, Co with 6 electrons: 9 of 9 starts converged (the shell has 5 high-spin fillings), and the lowest 9 are listed
start                         above lowest (eV an ion)  gap (eV)  moments (μB)
↑ xz yz xy, ↓ xz yz xy        0.0000                    2.76      Fe +1.21 Co -0.00
↑ z2 xz xy, ↓ z2 xz xy        0.0001                    2.76      Fe +1.21 Co -0.05
↑ z2 xz yz xy, ↓ xz xy        0.8463                    0.40      Fe +1.22 Co +1.44
↑ z2 xz yz xy, ↓ xz yz        0.9290                    0.10      Fe +1.21 Co +1.46
↑ z2 xz yz x2-y2 xy, ↓ x2-y2  1.9482                    0.97      Fe +1.21 Co +2.13
↑ z2 xz yz x2-y2 xy, ↓ yz     2.0678                    0.94      Fe +1.21 Co +2.17
↑ z2 xz yz x2-y2 xy, ↓ xz     2.0692                    0.99      Fe +1.21 Co +2.17
↑ z2 xz yz x2-y2 xy, ↓ z2     2.0839                    0.80      Fe +1.21 Co +2.17
↑ z2 xz yz x2-y2 xy, ↓ xy     2.0840                    0.80      Fe +1.21 Co +2.17

U-ramping in r²SCAN+U, polymorph S29
share of U  E (eV)         gap (eV)
0           -106981.66802  1.244
0.1         -106980.9699   1.454
0.2         -106980.27919  1.669
0.4         -106978.91778  2.099
0.6         -106977.5815   2.499
0.8         -106976.27229  2.777
1           -106974.99864  2.761

The routes to the ground state at that U, polymorph S29. Each is named for its start, which the run is free to leave. The fillings tried have the nominal charge's count of electrons, or one within an electron of it. Where none of them beat the state that the search began with, an element's lowest filling is that state's
route                          E (eV)         gap (eV)  moments (μB)
lowest of all                  -106974.99865  2.76      Fe +1.21 Co -0.00
each element's lowest filling  -106974.99865  2.76      Fe +1.21 Co +0.00
Our code's search              -106974.99865  2.761     Fe +1.21 Co -0.01
U-ramping                      -106974.99864  2.761     Fe +1.21 Co -0.00

Unlike fillings after relaxation of the cell and atoms in r²SCAN+U+D4, polymorph S29. The spin orders are calculated on filling 2
state      atoms  volume (Å³ an atom)  space group  E (eV)         gap (eV)  moments (μB)
filling 1  48     23.887               P1           -106977.26763  2.699     Fe +1.34 Co +0.00
filling 2  48     24.167               P1           -106977.55427  1.178     Fe +2.70 Co +0.01
filling 3  48     24.299               P1           -106976.90643  1.099     Fe +1.34 Co +1.77

The same in HSE06+D4, polymorph S29
state      E (eV)         gap (eV)  moments (μB)
filling 2  -106793.66422  2.1       Fe +2.44 Co -0.00
filling 1  -106794.0754   2.944     Fe +0.95 Co -0.00
filling 3  -106792.85086  1.987     Fe +0.96 Co +1.57

The primitive cell to which the supercells and wavevectors below refer, and its spins, polymorph S29
a =   8.3571   0.0136  -0.2104  (Å; length 8.360)
b =  -3.3515  11.9628   0.1467  (Å; length 12.424)
c =  -3.2215  -5.5315  11.6500  (Å; length 13.293)
element  fractional position   moment (μB)
Fe       0.8294 0.8888 0.1771  +2.70

Collinear spin orders in r²SCAN+U, polymorph S29: the lowest 7 of 7, each against parallel spins in its own supercell (rows of the matrix on the primitive cell)
supercell    spins  above parallel (meV a primitive cell)  gap (eV)
100/010/002  ud     -0.000                                 1.19
100/020/001  ud     0.001                                  1.20
100/011/002  ud     0.002                                  1.20
101/010/002  ud     1.131                                  1.24
101/011/002  ud     1.131                                  1.25
110/020/001  ud     1.132                                  1.25
200/010/001  ud     1.133                                  1.24

The order that is called the lowest from here on, polymorph S29
uu in 100/010/002
It lies 0.000 meV a primitive cell above ud in 100/010/002, and is taken because a near-tie goes to the earlier supercell in a fixed list, and to parallel spins.

Heisenberg fit, E = −Σ J s·s′ over pairs of unit spins within 13.38 Å, polymorph S29: 7 orders, rms energy 0.856 meV, rms miss of an order that is left out 0.002 meV
pair   distance (Å)  pairs a cell  J (meV)  error (meV)
Fe–Fe  8.36–8.36     1             0.566    0.000
Fe–Fe  12.42–12.42   1             0.000    0.000
Fe–Fe  12.98–12.98   1             0.000    0.000
Fe–Fe  13.29–13.29   1             -0.000   0.000

Our DFT code, HSE06, polymorph S29, the lowest order, run in supercell 100/010/002
Crystal: 96 atoms, lattice volume = 2320.023 Å³
Magnetization: 6.0000 μB (232.0000 up, 226.0000 down)
Absolute magnetization: 7.2534 μB (∫|ρ↑−ρ↓|, with the PAW one-centre terms)
E sigma→0 (E₀):  -213576.862358 eV

Our DFT code, HSE06, polymorph S29, a rival (ud in 100/010/002), run in supercell 100/010/002
Crystal: 96 atoms, lattice volume = 2320.023 Å³
Magnetization: 0.0000 μB (229.0000 up, 229.0000 down)
Absolute magnetization: 7.2533 μB (∫|ρ↑−ρ↓|, with the PAW one-centre terms)
E sigma→0 (E₀):  -213576.862357 eV

That rival above the lowest order, polymorph S29. It is the closest among the orders that fit one supercell with the lowest, kept their moments before the hybrid and differ from it in the fitted pairs' alignments. The hybrid's difference is rounded to a hundredth of a meV
functional  meV a primitive cell
r²SCAN+U    -0.000
HSE06       0.000

Classical Monte Carlo on the fitted couplings, without anisotropy, polymorph S29. The order parameter m is the root of the spins' share in their strongest wavevector, and the other columns are the largest cell's. χ is from the net moment's mean square with nothing subtracted, so in a cell with a net moment it grows with the cell
T (K)   m, 480 spins  m, 1600 spins  m, 4312 spins  C (k_B a spin)  χ (μB/T a spin)  net moment / saturation  wavevector
0.0877  0.359         0.273          0.271          0.98            307              0.059                    0 0 0.357
0.116   0.325         0.270          0.269          0.98            536              0.091                    0 0.071 0.571
0.154   0.321         0.265          0.221          0.97            523              0.102                    0 0.071 0.571
0.205   0.331         0.242          0.206          0.86            101              0.051                    0 0.071 0.5
0.272   0.299         0.221          0.185          1.08            172              0.076                    0 0.071 0.5
0.361   0.313         0.221          0.161          0.84            115              0.071                    0 0 0.357

Peaks in that Monte Carlo, polymorph S29
spins  peak of m's variance (K)  maximum of smoothed C (K)  its height (k_B a spin)
480    0.09                      2.12                       1.07
1600   0.09                      0.843                      1.09
4312   0.15                      0.905                      1.06
peak of m's variance for 8 sets of couplings drawn from the fit's errors, each cooled through half as many temperatures, 480 spins (K): 0.14, 0.12, 0.18, 0.18, 0.18, 0.18, 0.18, 0.1
their standard deviation (K): 0.03
m at the lowest temperature (0.0877 K), from the smallest cell to the largest: 0.359, 0.273, 0.271
the largest cell's strongest wavevector at the 8 temperatures below the peak: 0 0 0.429 at 2; 0 0.071 0.571 at 2; 0 0 0.357 at 1; 0 0.071 0.5 at 1; others at 2
its highest m there: 0.303, too low to establish an order with one wavevector

The lowest order after its own relaxation in r²SCAN+U+D4, polymorph S29. A supercell has its own k-mesh, so this energy doesn't compare with the primitive cell's
state         atoms  volume (Å³ an atom)  space group  E (eV)         gap (eV)  moments (μB)
lowest order  96     24.167               P1           -213955.10827  1.178     Fe +2.70,+2.70 Co +0.00,+0.00



Our DFT code, the lowest of the runs with spin–orbit coupling, polymorph S29. Fully relativistic potentials give this energy a zero of its own.
r²SCAN+U gives a shell that isn't half full too little orbital moment, in an f shell by several times, so its orbital and total moments here are unreliable
Magnetization: |M| = 9.9935 μB,  M = (+4.9030, +3.0204, -8.1674) μB
E sigma→0 (E₀):  -213527.820920 eV
--- Hubbard shell moments (per corrected site; Tr N in electrons; μ in μ_B) ---
  shell 0 (Fe): Tr N=5.9769  μ_S=(+1.9436, +1.1970, -3.2369)  μ_L=(+0.0122, +0.0071, -0.0166)  μ=(+1.9558, +1.2041, -3.2534)
  shell 1 (Co): Tr N=7.8579  μ_S=(-0.0063, -0.0039, +0.0106)  μ_L=(-0.0003, -0.0002, +0.0006)  μ=(-0.0066, -0.0041, +0.0111)
  shell 2 (Fe): Tr N=5.9769  μ_S=(+1.9436, +1.1970, -3.2369)  μ_L=(+0.0122, +0.0071, -0.0166)  μ=(+1.9558, +1.2041, -3.2534)
  shell 3 (Co): Tr N=7.8579  μ_S=(-0.0063, -0.0039, +0.0106)  μ_L=(-0.0003, -0.0002, +0.0006)  μ=(-0.0066, -0.0041, +0.0111)

Our DFT code, high-frequency dielectric tensor by linear response in HSE06, polymorph S29, and the hybrid's share of exact exchange
  2.910    0.020    0.013
  0.020    2.914    0.025
  0.013    0.025    2.870
3 / trace = 3 / 8.694 = 0.345
Our DFT code warned that the k-mesh looks too coarse for this response.

On the structure relaxed in r2SCAN+EpsX+D4, polymorph S29 (96 atoms, P1, 23.741 Å³ an atom). The gaps are between the points of a coarse k-mesh, and so are upper limits
method and order              E (eV)         gap (eV)  net moment (μB)  moments (μB)
r2SCAN+EpsX+D4, lowest order  -213963.75221  3.557     6.0              Fe +2.53,+2.53 Co -0.00,-0.00
HSE06+D4, lowest order        -213587.44296  2.106     6.0              Fe +2.36,+2.36 Co +0.00,+0.00

The lowest order's own cell after that relaxation, and its moments over 0.3 μB, polymorph S29
a =   8.3095   0.0172  -0.2119  (Å; length 8.312)
b =  -3.3270  11.8773   0.1523  (Å; length 12.335)
c =  -1.4359   0.9167  23.1212  (Å; length 23.184)
element  fractional position   moment (μB)
Fe       0.7412 0.7999 0.0884  +2.53
Fe       0.2412 0.2999 0.5884  +2.53

### Limits

An order is the lowest only among the collinear ones that were tried, and on the one state of the open shells that they started from. Any temperature is for classical spins with fitted couplings. For an open f shell that isn't half filled, those leave out the shell's large anisotropy, and the temperature is no prediction.

## Thermal expansion and heat capacity of polymorph S29

The phonons here are calculated in the learned interatomic potential that was used for the structure search.

A harmonic crystal doesn't expand. A real one does because its frequencies change with strain, so that straining it can lower the phonons' free energy at the cost of some elastic energy. Two routes are taken. The first expands to first order about the static structure, which gives every direction. The second finds the least of the free energy over several volumes, which also gives the bulk modulus against temperature, but it keeps the static shape of the cell at each volume. Neither includes the change of frequency that the phonons' own amplitudes bring.

### Polymorph S29

The structure (P1, 48 atoms) was taken from DFT and relaxed again in the learned potential, since phonons need a structure at rest in the forces that are used. Its volume went from 23.230 to 23.212 Å³ per atom, a change of −0.1%, and the furthest that an atom moved within the cell was 0.207 Å. The conventional cell is then a = 8.235, b = 12.252 and c = 13.043 Å, with α = 114.3°, β = 97.0° and γ = 105.5°.

The force constants come from moving each of the 48 atoms of the primitive cell by ±0.02 Å along three axes, in a supercell of 288 atoms whose shortest repeat is 18.3 Å. On a mesh of 8×6×6 wave vectors, which avoids Γ, the frequencies reach 56.00 THz and average 15.57 THz. The lowest is 0.10 THz, so none is imaginary.

The mesh's modes are spread as follows, per atom of the crystal. Each mode is divided among the elements by their shares of its kinetic energy.

| Frequency (THz) | All | H | Sc | Fe | Co | Ga | Cs |
| --- | --- | --- | --- | --- | --- | --- | --- |
| 0.00 to 1.87 | 0.7588 | 0.0051 | 0.0050 | 0.0057 | 0.0064 | 0.0126 | 0.7240 |
| 1.87 to 3.73 | 0.3277 | 0.0050 | 0.0024 | 0.0168 | 0.0035 | 0.0462 | 0.2538 |
| 3.73 to 5.60 | 0.1635 | 0.0121 | 0.0493 | 0.0353 | 0.0476 | 0.0001 | 0.0191 |
| 5.60 to 7.47 | 0.0417 | 0.0398 | 0.0001 | 0.0001 | 0.0003 | 0.0004 | 0.0009 |
| 7.47 to 9.33 | 0.0417 | 0.0408 | 0.0003 | 0.0000 | 0.0001 | 0.0001 | 0.0003 |
| 9.33 to 11.20 | 0.0648 | 0.0642 | 0.0002 | 0.0000 | 0.0000 | 0.0001 | 0.0003 |
| 11.20 to 13.07 | 0.1120 | 0.1111 | 0.0004 | 0.0001 | 0.0001 | 0.0000 | 0.0004 |
| 13.07 to 14.93 | 0.1267 | 0.1253 | 0.0006 | 0.0000 | 0.0004 | 0.0000 | 0.0003 |
| 14.93 to 16.80 | 0.1387 | 0.1377 | 0.0005 | 0.0001 | 0.0001 | 0.0000 | 0.0003 |
| 16.80 to 18.67 | 0.1153 | 0.1142 | 0.0007 | 0.0001 | 0.0001 | 0.0000 | 0.0002 |
| 18.67 to 20.54 | 0.0888 | 0.0879 | 0.0006 | 0.0001 | 0.0000 | 0.0000 | 0.0001 |
| 20.54 to 22.40 | 0.1455 | 0.1429 | 0.0000 | 0.0017 | 0.0000 | 0.0007 | 0.0001 |
| 22.40 to 24.27 | 0.2497 | 0.2474 | 0.0001 | 0.0001 | 0.0009 | 0.0012 | 0.0001 |
| 24.27 to 26.14 | 0.0833 | 0.0826 | 0.0000 | 0.0000 | 0.0006 | 0.0000 | 0.0000 |
| 26.14 to 28.00 | 0.0612 | 0.0610 | 0.0000 | 0.0000 | 0.0001 | 0.0000 | 0.0000 |
| 28.00 to 29.87 | 0.0221 | 0.0221 | 0.0000 | 0.0000 | 0.0000 | 0.0000 | 0.0000 |
| 29.87 to 31.74 | 0.0045 | 0.0044 | 0.0001 | 0.0000 | 0.0000 | 0.0000 | 0.0000 |
| 31.74 to 33.60 | 0.0372 | 0.0362 | 0.0010 | 0.0000 | 0.0000 | 0.0000 | 0.0000 |
| 35.47 to 37.34 | 0.0417 | 0.0408 | 0.0009 | 0.0000 | 0.0000 | 0.0000 | 0.0000 |
| 37.34 to 39.20 | 0.0208 | 0.0207 | 0.0001 | 0.0000 | 0.0000 | 0.0000 | 0.0000 |
| 41.07 to 42.94 | 0.1053 | 0.1023 | 0.0000 | 0.0019 | 0.0010 | 0.0000 | 0.0000 |
| 42.94 to 44.80 | 0.0405 | 0.0393 | 0.0000 | 0.0003 | 0.0010 | 0.0000 | 0.0000 |
| 46.67 to 48.54 | 0.0417 | 0.0417 | 0.0000 | 0.0000 | 0.0000 | 0.0000 | 0.0000 |
| 48.54 to 50.41 | 0.0208 | 0.0207 | 0.0000 | 0.0001 | 0.0000 | 0.0000 | 0.0000 |
| 50.41 to 52.27 | 0.0417 | 0.0415 | 0.0000 | 0.0000 | 0.0002 | 0.0000 | 0.0000 |
| 52.27 to 54.14 | 0.0625 | 0.0619 | 0.0000 | 0.0000 | 0.0001 | 0.0005 | 0.0000 |
| 54.14 to 56.01 | 0.0417 | 0.0414 | 0.0000 | 0.0000 | 0.0000 | 0.0003 | 0.0000 |

#### Heat capacity and entropy

With x = hν/kT, a mode adds k·x²eˣ/(eˣ − 1)² to the heat capacity, k[x/(eˣ − 1) − ln(1 − e⁻ˣ)] to the entropy, and hν/2 + kT ln(1 − e⁻ˣ) to the free energy. These are averaged over the mesh, and given per atom. The mean square frequency is 477.49 THz², which corresponds to a Debye temperature of (h/k)·√(5⟨ν²⟩/3) = 1354 K.

| T (K) | Free energy (meV) | Energy (meV) | Entropy (k) | Cv (k) | Cv (J/(g K)) |
| --- | --- | --- | --- | --- | --- |
| 0 | 96.56 | 96.56 | 0.0000 | 0.0000 | 0.0000 |
| 30 | 96.16 | 97.31 | 0.4481 | 0.6772 | 0.1134 |
| 40 | 95.67 | 97.97 | 0.6663 | 0.8367 | 0.1401 |
| 50 | 95.01 | 98.74 | 0.8654 | 0.9452 | 0.1582 |
| 75 | 92.68 | 100.97 | 1.2832 | 1.1100 | 0.1858 |
| 100 | 89.54 | 103.49 | 1.6180 | 1.2183 | 0.2039 |
| 125 | 85.75 | 106.22 | 1.9002 | 1.3145 | 0.2200 |
| 150 | 81.38 | 109.15 | 2.1483 | 1.4102 | 0.2361 |
| 200 | 71.17 | 115.64 | 2.5803 | 1.6013 | 0.2680 |
| 250 | 59.22 | 122.93 | 2.9571 | 1.7789 | 0.2978 |
| 300 | 45.74 | 130.94 | 3.2955 | 1.9347 | 0.3239 |
| 350 | 30.87 | 139.57 | 3.6041 | 2.0682 | 0.3462 |
| 400 | 14.72 | 148.73 | 3.8879 | 2.1821 | 0.3653 |
| 450 | −2.61 | 158.35 | 4.1507 | 2.2792 | 0.3815 |
| 500 | −21.02 | 168.35 | 4.3952 | 2.3622 | 0.3954 |
| 600 | −60.85 | 189.31 | 4.8382 | 2.4947 | 0.4176 |
| 700 | −104.26 | 211.25 | 5.2305 | 2.5932 | 0.4341 |
| 800 | −150.88 | 233.93 | 5.5819 | 2.6676 | 0.4465 |
| 900 | −200.37 | 257.17 | 5.8995 | 2.7245 | 0.4561 |
| 1000 | −252.47 | 280.85 | 6.1889 | 2.7686 | 0.4634 |

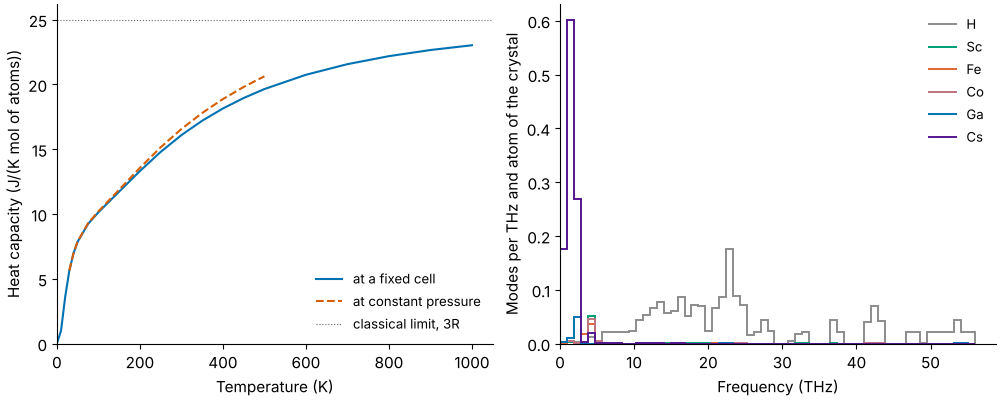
The lattice's heat capacity in S29 (left), and the density of the phonons from which it comes, divided among the elements by their shares of each mode's kinetic energy (right). The curve at constant pressure ends before the strain from warming passes 1.7% in the mean or 3% in one direction.

#### Stiffness

The cell was strained by ±0.6% in each of the six Voigt directions, with shears as engineering strains, and its atoms were relaxed each time. x, y and z are the Cartesian axes in which the conventional cell's unit vectors are a = (1.000, 0.000, 0.000), b = (−0.268, 0.964, 0.000), c = (−0.122, −0.462, 0.879). Stresses are in GPa, and positive in tension.

| Strain | xx | yy | zz | yz | xz | xy | Energy (meV/atom) | Largest shift (Å) |
| --- | --- | --- | --- | --- | --- | --- | --- | --- |
| +xx | 0.105 | 0.052 | 0.047 | 0.001 | 0.007 | −0.003 | 0.045 | 0.047 |
| −xx | −0.105 | −0.053 | −0.048 | −0.001 | −0.010 | 0.002 | 0.046 | 0.050 |
| +yy | 0.051 | 0.121 | 0.044 | −0.005 | 0.001 | 0.010 | 0.053 | 0.027 |
| −yy | −0.053 | −0.126 | −0.046 | 0.005 | −0.002 | −0.010 | 0.054 | 0.033 |
| +zz | 0.046 | 0.044 | 0.115 | 0.008 | 0.000 | −0.005 | 0.050 | 0.041 |
| −zz | −0.048 | −0.046 | −0.120 | −0.010 | 0.000 | 0.006 | 0.052 | 0.041 |
| +yz | 0.000 | −0.006 | 0.009 | 0.029 | 0.004 | 0.000 | 0.013 | 0.029 |
| −yz | −0.001 | 0.005 | −0.009 | −0.031 | −0.003 | 0.000 | 0.013 | 0.027 |
| +xz | 0.008 | 0.002 | 0.000 | 0.003 | 0.029 | −0.006 | 0.012 | 0.030 |
| −xz | −0.008 | −0.002 | −0.001 | −0.003 | −0.029 | 0.006 | 0.012 | 0.034 |
| +xy | −0.003 | 0.010 | −0.005 | 0.000 | −0.006 | 0.041 | 0.017 | 0.014 |
| −xy | 0.003 | −0.010 | 0.005 | 0.000 | 0.006 | −0.042 | 0.018 | 0.012 |

Each column of the stiffness is the difference between two such stresses over 0.012. So C₁₁ = (0.105 − (−0.105))/0.012 = 17.4 GPa. Making the matrix symmetric and giving it the relaxed structure's symmetry changes no entry by more than 0.1 GPa.

| C (GPa) | xx | yy | zz | yz | xz | xy |
| --- | --- | --- | --- | --- | --- | --- |
| xx | 17.4 | 8.7 | 7.9 | 0.1 | 1.4 | −0.5 |
| yy | 8.7 | 20.6 | 7.5 | −0.9 | 0.2 | 1.7 |
| zz | 7.9 | 7.5 | 19.6 | 1.5 | 0.0 | −0.9 |
| yz | 0.1 | −0.9 | 1.5 | 5.0 | 0.6 | −0.1 |
| xz | 1.4 | 0.2 | 0.0 | 0.6 | 4.8 | −1.0 |
| xy | −0.5 | 1.7 | −0.9 | −0.1 | −1.0 | 6.9 |

Its least eigenvalue is 3.8 GPa, so it resists every strain. Its inverse is the compliance S, and one over the sum of S's upper left nine entries is the static bulk modulus under even pressure, 11.6 GPa.

#### Grüneisen parameters

The force constants were calculated again in each of the twelve strained cells. A mode with eigenvector e and angular frequency ω then has γᵢ = −⟨e|∂D/∂εᵢ|e⟩/(2ω²) = −∂ln ω/∂εᵢ, where D is the dynamical matrix, and its volume parameter is the mean of γ along x, y and z. The optical modes at Γ are these. Modes within 0.005 THz share their mean. No separate long-range electric term is added to the phonons, so the splitting of longitudinal from transverse optical modes is missing at Γ and rough near it.

| Mode | THz | Mostly | γ xx | γ yy | γ zz | γ volume |
| --- | --- | --- | --- | --- | --- | --- |
| 4 | 0.57 | Cs 98% | −3.99 | −2.90 | −1.20 | −2.70 |
| 5 | 0.65 | Cs 93% | 0.97 | −2.05 | −2.75 | −1.28 |
| 6 | 0.79 | Cs 97% | 0.50 | −0.64 | 0.15 | 0.00 |
| 7 | 0.85 | Cs 96% | 1.16 | 0.07 | −0.51 | 0.24 |
| 8 | 0.90 | Cs 91% | 0.33 | 0.83 | −0.21 | 0.32 |
| 9 | 0.97 | Cs 97% | 1.41 | 0.31 | 0.06 | 0.59 |
| 10 | 1.02 | Cs 96% | 1.11 | 1.46 | 0.79 | 1.12 |
| 11 | 1.06 | Cs 99% | 0.89 | 2.02 | 1.32 | 1.41 |
| 12 | 1.07 | Cs 95% | 0.62 | 1.53 | 0.66 | 0.94 |
| 13 | 1.11 | Cs 97% | 0.75 | 0.93 | 1.17 | 0.95 |
| 14 | 1.11 | Cs 95% | 0.75 | 0.93 | 1.17 | 0.95 |
| 15 | 1.17 | Cs 97% | 1.04 | 1.76 | 1.42 | 1.41 |
| 16 | 1.24 | Cs 93% | 0.87 | 1.46 | 1.07 | 1.13 |
| 17 | 1.24 | Cs 97% | 1.06 | 1.64 | 0.40 | 1.03 |
| 18 | 1.28 | Cs 97% | 0.63 | 1.71 | 1.15 | 1.16 |
| 19 | 1.30 | Cs 97% | −0.55 | 0.48 | 0.17 | 0.03 |
| 20 | 1.34 | Cs 97% | 0.82 | 1.83 | 1.04 | 1.23 |
| 21 | 1.36 | Cs 93% | 1.55 | 1.55 | 0.26 | 1.12 |
| 22 | 1.41 | Cs 95% | 0.58 | 1.68 | 0.38 | 0.88 |
| 23 | 1.42 | Cs 98% | 0.95 | 0.95 | 1.59 | 1.16 |
| 24 | 1.43 | Cs 89% | 0.68 | 0.55 | 0.71 | 0.65 |
| 25 | 1.51 | Cs 95% | 1.02 | 1.07 | 1.03 | 1.04 |
| 26 | 1.53 | Cs 97% | 0.88 | 0.65 | 1.04 | 0.85 |
| 27 | 1.55 | Cs 98% | 0.49 | 1.16 | 0.77 | 0.80 |
| 28 | 1.60 | Cs 97% | 0.79 | 0.68 | 0.91 | 0.79 |
| 29 | 1.64 | Cs 93% | 1.36 | 1.50 | 1.90 | 1.59 |
| 30 | 1.68 | Cs 96% | 1.17 | 1.02 | 1.29 | 1.16 |
| 31 | 1.70 | Cs 97% | 0.41 | 1.08 | 0.92 | 0.80 |
| 32 | 1.72 | Cs 97% | 1.07 | 1.17 | 1.00 | 1.08 |
| 33 | 1.77 | Cs 98% | 1.38 | 0.83 | 1.59 | 1.27 |
| 34 | 1.79 | Cs 97% | 0.38 | 1.19 | 0.29 | 0.62 |
| 35 | 1.81 | Cs 95% | 1.18 | 1.10 | 0.97 | 1.08 |
| 36 | 1.82 | Cs 97% | 0.27 | 0.87 | 1.84 | 0.99 |
| 37 | 1.84 | Cs 97% | 0.86 | 1.21 | 1.11 | 1.06 |
| 38 | 1.90 | Cs 94% | 1.07 | 0.89 | 1.02 | 0.99 |
| 39 | 1.92 | Cs 96% | 1.18 | 1.12 | 1.28 | 1.19 |
| 40 | 1.93 | Cs 95% | 0.96 | 0.41 | 1.51 | 0.96 |
| 41 | 2.01 | Cs 93% | 1.28 | 0.96 | 1.22 | 1.15 |
| 42 | 2.03 | Cs 96% | 0.89 | 0.81 | 1.51 | 1.07 |
| 43 | 2.09 | Cs 85% | 1.40 | 1.46 | 1.54 | 1.47 |
| 44 | 2.14 | Cs 94% | 1.11 | 1.56 | 1.07 | 1.25 |
| 45 | 2.16 | Cs 94% | 1.24 | 0.88 | 1.07 | 1.06 |
| 46 | 2.20 | Cs 77% | 2.44 | 1.30 | 1.53 | 1.76 |
| 47 | 2.25 | Cs 92% | 0.94 | 1.12 | 1.31 | 1.12 |
| 48 | 2.32 | Cs 88% | 1.07 | 1.38 | 1.19 | 1.22 |
| 49 | 2.42 | Cs 96% | 1.17 | 1.09 | 1.63 | 1.30 |
| 50 | 2.59 | Ga 69% | 2.72 | 2.83 | 2.89 | 2.81 |
| 51 | 2.72 | Ga 73% | 2.75 | 2.20 | 2.12 | 2.36 |
| 52 | 3.47 | Fe 83% | 1.75 | 0.88 | 0.96 | 1.19 |
| 53 | 3.72 | Co 65% | 1.38 | 0.96 | 1.92 | 1.42 |
| 54 | 3.81 | Sc 66% | 0.76 | 1.24 | 2.20 | 1.40 |
| 55 | 3.93 | Fe 47% | 0.94 | 1.39 | 1.06 | 1.13 |
| 56 | 3.99 | Fe 52% | 0.92 | 2.48 | 0.63 | 1.35 |
| 57 | 4.25 | Co 48% | 1.07 | 1.18 | 0.36 | 0.87 |
| 58 | 4.40 | Sc 61% | 0.89 | 1.60 | −0.02 | 0.82 |
| 59 | 4.58 | Co 70% | 0.75 | 1.15 | 0.76 | 0.89 |
| 60 | 4.60 | Sc 63% | 0.88 | 1.20 | 0.35 | 0.81 |
| 61 | 5.75 | H 95% | −0.70 | 0.09 | 6.75 | 2.05 |
| 62 | 7.24 | H 96% | 2.17 | 2.43 | 0.86 | 1.82 |
| 63 | 7.59 | H 98% | −0.84 | 4.10 | 0.77 | 1.34 |
| 64 | 8.67 | H 98% | 1.80 | 2.87 | −1.25 | 1.14 |
| 65 | 9.69 | H 99% | 2.08 | 2.78 | 1.27 | 2.04 |
| 66 | 10.27 | H 100% | −0.20 | 2.81 | 0.88 | 1.16 |
| 67 | 10.97 | H 98% | 0.03 | 1.87 | 1.30 | 1.07 |
| 68 | 11.22 | H 99% | 0.08 | 2.25 | 0.22 | 0.85 |
| 69 | 11.49 | H 99% | −0.04 | 1.76 | −0.38 | 0.45 |
| 70 | 11.91 | H 99% | −0.06 | 2.81 | 0.00 | 0.92 |
| 71 | 12.23 | H 99% | −2.16 | 0.76 | −1.16 | −0.85 |
| 72 | 12.97 | H 99% | −0.21 | 1.53 | 0.22 | 0.51 |
| 73 | 13.03 | H 99% | 0.18 | 0.56 | 1.68 | 0.81 |
| 74 | 13.08 | H 99% | 0.07 | 1.41 | 0.66 | 0.71 |
| 75 | 13.19 | H 99% | −0.21 | 0.30 | 1.87 | 0.66 |
| 76 | 13.81 | H 98% | 0.92 | 0.86 | 1.31 | 1.03 |
| 77 | 14.22 | H 100% | 0.35 | 0.87 | 0.12 | 0.45 |
| 78 | 14.51 | H 98% | 1.13 | 1.63 | −0.01 | 0.91 |
| 79 | 14.94 | H 98% | 0.77 | 0.67 | −0.02 | 0.47 |
| 80 | 15.32 | H 99% | 1.23 | 1.10 | 1.31 | 1.21 |
| 81 | 15.72 | H 99% | 1.41 | 0.46 | 2.68 | 1.52 |
| 82 | 15.93 | H 99% | 0.42 | 0.98 | 0.97 | 0.79 |
| 83 | 15.99 | H 100% | 1.09 | 0.42 | 0.83 | 0.78 |
| 84 | 16.19 | H 100% | 0.74 | 0.85 | 1.52 | 1.04 |
| 85 | 16.46 | H 100% | 1.52 | 0.25 | 2.27 | 1.35 |
| 86 | 16.59 | H 100% | 1.48 | 0.62 | 1.64 | 1.25 |
| 87 | 17.26 | H 100% | 1.46 | 1.48 | 1.32 | 1.42 |
| 88 | 17.93 | H 99% | 0.44 | 0.21 | 2.37 | 1.01 |
| 89 | 18.35 | H 99% | 0.47 | 0.27 | 0.62 | 0.45 |
| 90 | 18.42 | H 97% | 0.29 | 0.11 | 0.84 | 0.41 |
| 91 | 18.62 | H 100% | 1.09 | 0.15 | 2.18 | 1.14 |
| 92 | 18.72 | H 100% | 0.74 | 0.25 | 0.51 | 0.50 |
| 93 | 18.92 | H 98% | 0.89 | 0.48 | 0.14 | 0.50 |
| 94 | 19.57 | H 99% | 0.20 | 0.15 | 1.59 | 0.65 |
| 95 | 19.83 | H 99% | 0.30 | 0.32 | 1.23 | 0.62 |
| 96 | 20.55 | H 100% | 0.92 | 0.37 | 0.74 | 0.68 |
| 97 | 20.69 | H 100% | 0.83 | 0.46 | 0.24 | 0.51 |
| 98 | 20.78 | H 98% | 0.46 | 0.43 | 0.37 | 0.42 |
| 99 | 21.67 | H 97% | 0.11 | 0.87 | 0.36 | 0.45 |
| 100 | 21.77 | H 98% | 0.64 | 0.57 | 0.77 | 0.66 |
| 101 | 21.87 | H 98% | 0.87 | 0.51 | 0.88 | 0.75 |
| 102 | 22.22 | H 97% | 0.21 | 0.15 | 0.25 | 0.20 |
| 103 | 22.40 | H 98% | 0.41 | 0.27 | 0.34 | 0.34 |
| 104 | 22.46 | H 98% | 0.06 | 0.12 | 0.33 | 0.17 |
| 105 | 22.68 | H 98% | 0.23 | 0.14 | 0.15 | 0.17 |
| 106 | 22.72 | H 100% | 0.39 | 0.50 | 0.43 | 0.44 |
| 107 | 22.83 | H 99% | 0.66 | 0.42 | 0.34 | 0.48 |
| 108 | 22.97 | H 100% | 0.58 | 0.40 | 0.59 | 0.53 |
| 109 | 23.15 | H 99% | 0.16 | 0.66 | 0.07 | 0.30 |
| 110 | 23.26 | H 100% | 0.15 | 0.56 | 0.46 | 0.39 |
| 111 | 23.54 | H 100% | 1.03 | 0.46 | 0.68 | 0.72 |
| 112 | 23.76 | H 98% | 0.26 | 0.31 | 0.61 | 0.39 |
| 113 | 23.81 | H 99% | 0.38 | 0.35 | 0.50 | 0.41 |
| 114 | 24.19 | H 100% | 0.15 | 0.15 | 0.03 | 0.11 |
| 115 | 24.48 | H 100% | 0.11 | 0.21 | 0.34 | 0.22 |
| 116 | 24.60 | H 98% | 0.32 | 0.18 | 0.45 | 0.32 |
| 117 | 24.97 | H 99% | 0.49 | 0.48 | 0.09 | 0.35 |
| 118 | 25.15 | H 100% | 0.41 | 0.32 | 1.12 | 0.62 |
| 119 | 26.40 | H 100% | 0.03 | 0.45 | −0.06 | 0.14 |
| 120 | 27.58 | H 100% | 0.37 | 0.31 | 0.54 | 0.41 |
| 121 | 28.06 | H 100% | 0.45 | 0.02 | 0.00 | 0.15 |
| 122 | 28.18 | H 100% | 0.34 | 0.29 | 0.16 | 0.26 |
| 123 | 31.64 | H 97% | 0.00 | 0.45 | −0.25 | 0.07 |
| 124 | 32.82 | H 97% | 0.79 | 0.36 | 0.23 | 0.46 |
| 125 | 36.60 | H 97% | 0.64 | 0.49 | 0.93 | 0.69 |
| 126 | 36.74 | H 99% | 0.62 | 0.73 | −0.06 | 0.43 |
| 127 | 37.64 | H 100% | 0.63 | 0.51 | 0.14 | 0.43 |
| 128 | 41.61 | H 99% | 0.47 | 0.38 | 0.30 | 0.38 |
| 129 | 41.62 | H 97% | 0.51 | 0.41 | 0.31 | 0.41 |
| 130 | 42.06 | H 97% | 0.51 | 0.40 | 0.45 | 0.45 |
| 131 | 42.48 | H 96% | 0.43 | 0.39 | 0.37 | 0.40 |
| 132 | 42.61 | H 96% | 0.24 | 0.35 | 0.19 | 0.26 |
| 133 | 43.03 | H 97% | 0.43 | 0.35 | 0.70 | 0.49 |
| 134 | 43.51 | H 97% | 0.23 | 0.41 | 0.34 | 0.32 |
| 135 | 47.50 | H 100% | 0.36 | 0.43 | 0.10 | 0.30 |
| 136 | 48.06 | H 100% | 0.35 | 0.54 | 0.12 | 0.34 |
| 137 | 49.90 | H 100% | 0.46 | 0.23 | 0.80 | 0.50 |
| 138 | 51.08 | H 100% | 0.37 | 0.24 | 0.36 | 0.32 |
| 139 | 51.45 | H 100% | 0.15 | 0.63 | −0.15 | 0.21 |
| 140 | 52.48 | H 100% | 0.69 | 0.23 | 0.26 | 0.39 |
| 141 | 53.41 | H 99% | 0.23 | 0.44 | 0.17 | 0.28 |
| 142 | 53.76 | H 99% | 0.37 | 0.32 | 0.17 | 0.29 |
| 143 | 54.46 | H 99% | 0.39 | 0.26 | 0.30 | 0.32 |
| 144 | 55.98 | H 100% | 0.35 | 0.21 | 0.27 | 0.28 |

Over the whole mesh, with the branches numbered by frequency at each wave vector:

| Branch | Range (THz) | Mean γ | Its standard deviation | Heat capacity at 300 K (k) | Mostly |
| --- | --- | --- | --- | --- | --- |
| 1 | 0.10 to 0.52 | −1.79 | 1.35 | 0.993 | Cs 93% |
| 2 | 0.13 to 0.65 | −0.28 | 0.85 | 0.999 | Cs 93% |
| 3 | 0.25 to 0.72 | −0.49 | 1.13 | 0.999 | Cs 94% |
| 4 | 0.54 to 0.76 | −0.24 | 0.87 | 0.999 | Cs 94% |
| 5 | 0.62 to 0.79 | 0.29 | 0.60 | 0.999 | Cs 94% |
| 6 | 0.71 to 0.85 | 0.56 | 0.37 | 0.999 | Cs 95% |
| 7 | 0.77 to 0.88 | 0.75 | 0.38 | 0.999 | Cs 95% |
| 8 | 0.83 to 0.95 | 0.76 | 0.32 | 0.998 | Cs 94% |
| 9 | 0.89 to 0.98 | 0.83 | 0.34 | 0.998 | Cs 95% |
| 10 | 0.93 to 1.02 | 0.78 | 0.33 | 0.998 | Cs 95% |
| 11 | 0.97 to 1.06 | 1.08 | 0.30 | 0.998 | Cs 95% |
| 12 | 1.00 to 1.11 | 1.06 | 0.23 | 0.998 | Cs 96% |
| 13 | 1.06 to 1.15 | 1.05 | 0.26 | 0.997 | Cs 96% |
| 14 | 1.10 to 1.19 | 1.10 | 0.26 | 0.997 | Cs 96% |
| 15 | 1.15 to 1.22 | 1.09 | 0.25 | 0.997 | Cs 96% |
| 16 | 1.19 to 1.25 | 1.12 | 0.26 | 0.997 | Cs 96% |
| 17 | 1.22 to 1.28 | 1.07 | 0.33 | 0.997 | Cs 96% |
| 18 | 1.25 to 1.31 | 0.99 | 0.25 | 0.997 | Cs 96% |
| 19 | 1.27 to 1.34 | 1.05 | 0.24 | 0.996 | Cs 96% |
| 20 | 1.31 to 1.37 | 0.93 | 0.19 | 0.996 | Cs 96% |
| 21 | 1.33 to 1.40 | 1.02 | 0.19 | 0.996 | Cs 96% |
| 22 | 1.36 to 1.43 | 1.01 | 0.18 | 0.996 | Cs 96% |
| 23 | 1.39 to 1.46 | 1.03 | 0.18 | 0.996 | Cs 96% |
| 24 | 1.42 to 1.49 | 0.99 | 0.16 | 0.995 | Cs 95% |
| 25 | 1.46 to 1.52 | 0.97 | 0.14 | 0.995 | Cs 96% |
| 26 | 1.48 to 1.54 | 0.95 | 0.14 | 0.995 | Cs 96% |
| 27 | 1.53 to 1.58 | 0.99 | 0.13 | 0.995 | Cs 96% |
| 28 | 1.55 to 1.61 | 0.99 | 0.15 | 0.995 | Cs 96% |
| 29 | 1.58 to 1.65 | 0.97 | 0.19 | 0.994 | Cs 96% |
| 30 | 1.62 to 1.69 | 0.95 | 0.15 | 0.994 | Cs 96% |
| 31 | 1.65 to 1.72 | 0.97 | 0.13 | 0.994 | Cs 96% |
| 32 | 1.69 to 1.74 | 0.99 | 0.12 | 0.994 | Cs 96% |
| 33 | 1.71 to 1.77 | 1.00 | 0.14 | 0.994 | Cs 96% |
| 34 | 1.74 to 1.80 | 1.01 | 0.12 | 0.993 | Cs 96% |
| 35 | 1.77 to 1.84 | 1.01 | 0.13 | 0.993 | Cs 96% |
| 36 | 1.81 to 1.86 | 1.04 | 0.10 | 0.993 | Cs 96% |
| 37 | 1.84 to 1.90 | 1.05 | 0.11 | 0.993 | Cs 96% |
| 38 | 1.88 to 1.93 | 0.99 | 0.11 | 0.992 | Cs 96% |
| 39 | 1.90 to 1.96 | 1.04 | 0.10 | 0.992 | Cs 96% |
| 40 | 1.93 to 1.99 | 1.06 | 0.10 | 0.992 | Cs 96% |
| 41 | 1.96 to 2.02 | 1.07 | 0.10 | 0.992 | Cs 95% |
| 42 | 2.00 to 2.06 | 1.17 | 0.15 | 0.991 | Cs 92% |
| 43 | 2.03 to 2.10 | 1.26 | 0.14 | 0.991 | Cs 90% |
| 44 | 2.06 to 2.14 | 1.14 | 0.16 | 0.991 | Cs 92% |
| 45 | 2.11 to 2.17 | 1.30 | 0.21 | 0.990 | Cs 90% |
| 46 | 2.15 to 2.21 | 1.39 | 0.31 | 0.990 | Cs 88% |
| 47 | 2.19 to 2.26 | 1.32 | 0.20 | 0.989 | Cs 86% |
| 48 | 2.29 to 2.34 | 1.40 | 0.13 | 0.989 | Cs 79% |
| 49 | 2.38 to 2.44 | 1.20 | 0.05 | 0.988 | Cs 94% |
| 50 | 2.58 to 2.64 | 2.72 | 0.07 | 0.986 | Ga 65% |
| 51 | 2.70 to 2.75 | 2.44 | 0.03 | 0.984 | Ga 72% |
| 52 | 3.46 to 3.66 | 1.18 | 0.04 | 0.973 | Fe 76% |
| 53 | 3.72 to 3.84 | 1.38 | 0.06 | 0.970 | Co 47% |
| 54 | 3.81 to 3.93 | 1.30 | 0.07 | 0.969 | Sc 50% |
| 55 | 3.93 to 4.13 | 1.15 | 0.11 | 0.966 | Fe 48% |
| 56 | 3.99 to 4.24 | 1.02 | 0.14 | 0.964 | Fe 41% |
| 57 | 4.22 to 4.35 | 0.78 | 0.10 | 0.962 | Co 41% |
| 58 | 4.30 to 4.44 | 0.81 | 0.06 | 0.960 | Sc 41% |
| 59 | 4.52 to 4.62 | 0.91 | 0.04 | 0.957 | Sc 57% |
| 60 | 4.57 to 4.82 | 0.85 | 0.03 | 0.955 | Co 54% |
| 61 | 5.75 to 5.82 | 1.93 | 0.08 | 0.932 | H 95% |
| 62 | 7.13 to 7.40 | 1.83 | 0.04 | 0.896 | H 97% |
| 63 | 7.53 to 7.70 | 1.30 | 0.03 | 0.885 | H 98% |
| 64 | 8.62 to 8.74 | 1.04 | 0.07 | 0.854 | H 98% |
| 65 | 9.60 to 9.69 | 1.98 | 0.03 | 0.823 | H 99% |
| 66 | 10.27 to 10.28 | 1.18 | 0.01 | 0.802 | H 100% |
| 67 | 10.94 to 11.05 | 1.07 | 0.02 | 0.777 | H 98% |
| 68 | 11.14 to 11.41 | 0.39 | 0.26 | 0.767 | H 99% |
| 69 | 11.41 to 11.96 | 0.21 | 0.38 | 0.753 | H 99% |
| 70 | 11.88 to 12.46 | 0.49 | 0.24 | 0.737 | H 99% |
| 71 | 12.23 to 12.89 | −0.07 | 0.57 | 0.724 | H 99% |
| 72 | 12.88 to 13.04 | 0.75 | 0.17 | 0.706 | H 99% |
| 73 | 13.02 to 13.09 | 0.77 | 0.07 | 0.704 | H 99% |
| 74 | 13.08 to 13.39 | 0.72 | 0.06 | 0.700 | H 99% |
| 75 | 13.22 to 13.81 | 0.77 | 0.15 | 0.686 | H 99% |
| 76 | 13.79 to 13.84 | 1.02 | 0.01 | 0.676 | H 98% |
| 77 | 14.21 to 14.26 | 0.43 | 0.01 | 0.660 | H 100% |
| 78 | 14.39 to 14.70 | 0.83 | 0.08 | 0.648 | H 98% |
| 79 | 14.76 to 15.06 | 0.72 | 0.11 | 0.635 | H 98% |
| 80 | 15.04 to 15.53 | 1.02 | 0.10 | 0.621 | H 99% |
| 81 | 15.50 to 15.87 | 1.09 | 0.19 | 0.607 | H 99% |
| 82 | 15.75 to 16.00 | 1.15 | 0.21 | 0.599 | H 99% |
| 83 | 15.99 to 16.11 | 0.82 | 0.09 | 0.595 | H 100% |
| 84 | 16.04 to 16.25 | 0.97 | 0.13 | 0.589 | H 99% |
| 85 | 16.27 to 16.75 | 1.22 | 0.09 | 0.577 | H 99% |
| 86 | 16.63 to 17.02 | 1.39 | 0.08 | 0.564 | H 99% |
| 87 | 16.94 to 17.43 | 1.18 | 0.16 | 0.552 | H 99% |
| 88 | 17.45 to 17.97 | 1.12 | 0.09 | 0.532 | H 99% |
| 89 | 18.22 to 18.35 | 0.53 | 0.14 | 0.512 | H 99% |
| 90 | 18.33 to 18.47 | 0.57 | 0.08 | 0.508 | H 99% |
| 91 | 18.47 to 18.75 | 0.65 | 0.20 | 0.500 | H 99% |
| 92 | 18.62 to 18.95 | 0.69 | 0.22 | 0.496 | H 99% |
| 93 | 18.88 to 19.21 | 0.63 | 0.08 | 0.487 | H 98% |
| 94 | 19.21 to 19.63 | 0.80 | 0.09 | 0.472 | H 99% |
| 95 | 19.75 to 20.27 | 0.44 | 0.05 | 0.454 | H 99% |
| 96 | 20.52 to 20.67 | 0.47 | 0.10 | 0.434 | H 99% |
| 97 | 20.66 to 20.88 | 0.49 | 0.06 | 0.429 | H 99% |
| 98 | 20.79 to 21.17 | 0.50 | 0.06 | 0.422 | H 99% |
| 99 | 21.64 to 21.67 | 0.46 | 0.00 | 0.400 | H 97% |
| 100 | 21.77 to 21.82 | 0.51 | 0.06 | 0.396 | H 97% |
| 101 | 21.83 to 21.98 | 0.73 | 0.09 | 0.393 | H 98% |
| 102 | 22.23 to 22.42 | 0.25 | 0.05 | 0.379 | H 98% |
| 103 | 22.37 to 22.56 | 0.22 | 0.05 | 0.376 | H 98% |
| 104 | 22.46 to 22.72 | 0.25 | 0.06 | 0.371 | H 98% |
| 105 | 22.59 to 22.75 | 0.35 | 0.08 | 0.368 | H 99% |
| 106 | 22.73 to 22.86 | 0.37 | 0.06 | 0.366 | H 99% |
| 107 | 22.80 to 22.97 | 0.50 | 0.03 | 0.362 | H 100% |
| 108 | 22.96 to 23.15 | 0.50 | 0.07 | 0.358 | H 99% |
| 109 | 23.15 to 23.24 | 0.36 | 0.08 | 0.355 | H 99% |
| 110 | 23.26 to 23.26 | 0.40 | 0.01 | 0.352 | H 100% |
| 111 | 23.50 to 23.70 | 0.73 | 0.05 | 0.343 | H 100% |
| 112 | 23.72 to 23.76 | 0.38 | 0.03 | 0.338 | H 98% |
| 113 | 23.78 to 23.83 | 0.42 | 0.02 | 0.336 | H 99% |
| 114 | 24.16 to 24.21 | 0.13 | 0.01 | 0.326 | H 100% |
| 115 | 24.47 to 24.55 | 0.22 | 0.00 | 0.317 | H 100% |
| 116 | 24.60 to 24.61 | 0.31 | 0.00 | 0.315 | H 98% |
| 117 | 24.96 to 24.97 | 0.35 | 0.00 | 0.305 | H 99% |
| 118 | 25.16 to 25.42 | 0.64 | 0.01 | 0.297 | H 100% |
| 119 | 26.39 to 26.40 | 0.14 | 0.00 | 0.269 | H 100% |
| 120 | 27.58 to 27.59 | 0.40 | 0.01 | 0.242 | H 100% |
| 121 | 27.79 to 28.05 | 0.13 | 0.01 | 0.235 | H 100% |
| 122 | 28.16 to 28.18 | 0.27 | 0.00 | 0.229 | H 100% |
| 123 | 31.66 to 31.97 | 0.09 | 0.03 | 0.161 | H 98% |
| 124 | 32.83 to 33.21 | 0.43 | 0.02 | 0.143 | H 97% |
| 125 | 36.58 to 36.75 | 0.68 | 0.01 | 0.098 | H 97% |
| 126 | 36.72 to 36.86 | 0.44 | 0.01 | 0.097 | H 99% |
| 127 | 37.57 to 37.63 | 0.42 | 0.00 | 0.089 | H 99% |
| 128 | 41.55 to 41.66 | 0.38 | 0.00 | 0.057 | H 100% |
| 129 | 41.63 to 42.11 | 0.42 | 0.03 | 0.056 | H 96% |
| 130 | 42.06 to 42.49 | 0.40 | 0.05 | 0.053 | H 97% |
| 131 | 42.40 to 42.72 | 0.42 | 0.06 | 0.051 | H 96% |
| 132 | 42.60 to 42.88 | 0.40 | 0.11 | 0.050 | H 97% |
| 133 | 42.87 to 43.37 | 0.38 | 0.11 | 0.048 | H 97% |
| 134 | 43.39 to 43.85 | 0.30 | 0.01 | 0.046 | H 97% |
| 135 | 47.22 to 47.50 | 0.29 | 0.00 | 0.029 | H 100% |
| 136 | 47.65 to 48.04 | 0.33 | 0.00 | 0.028 | H 100% |
| 137 | 49.44 to 49.87 | 0.52 | 0.01 | 0.023 | H 100% |
| 138 | 51.04 to 51.10 | 0.32 | 0.00 | 0.019 | H 100% |
| 139 | 51.44 to 51.52 | 0.21 | 0.00 | 0.018 | H 100% |
| 140 | 52.47 to 52.52 | 0.39 | 0.00 | 0.016 | H 100% |
| 141 | 53.40 to 53.46 | 0.28 | 0.00 | 0.014 | H 99% |
| 142 | 53.76 to 53.81 | 0.29 | 0.00 | 0.014 | H 99% |
| 143 | 54.46 to 54.57 | 0.32 | 0.00 | 0.012 | H 99% |
| 144 | 55.97 to 56.00 | 0.27 | 0.00 | 0.010 | H 100% |

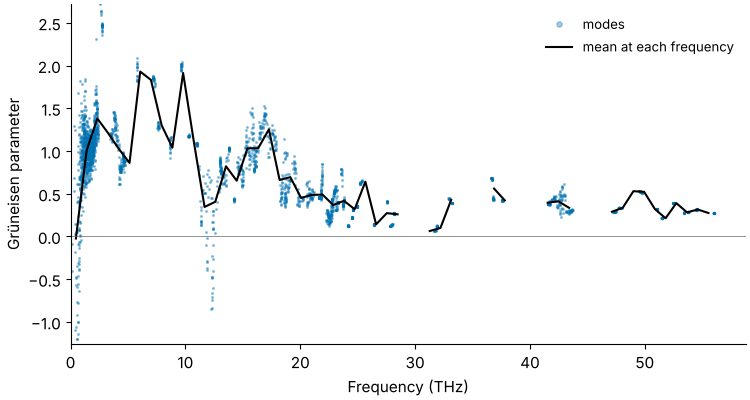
The volume Grüneisen parameters of 2,500 modes of S29 picked at random from the mesh, of which 24 lie outside the plot. A positive one softens as the crystal swells. Modes with a negative one hold 4.2% of the heat capacity at 300 K.

#### Expansion to first order

Warming at a fixed cell builds up a thermal pressure, positive in compression, whose slope with temperature is Σ c·γᵢ/V over the modes, where c is a mode's heat capacity. Letting the cell yield turns that into α = S·Σ c·γ/V. At 300 K, Cv = 1.9347 k per atom and V = 23.212 Å³ per atom, so Cv/V = 1.1507 MPa/K.

| Direction | γ, weighted by heat capacity | Thermal pressure's slope (MPa/K) | α (10⁻⁶/K) |
| --- | --- | --- | --- |
| xx | 0.738 | 0.849 | 20.61 |
| yy | 1.054 | 1.212 | 43.31 |
| zz | 0.878 | 1.010 | 24.28 |
| yz | 0.121 | 0.140 | 34.06 |
| xz | −0.195 | −0.224 | −58.06 |
| xy | 0.095 | 0.110 | 2.18 |

The first three add up to a volume coefficient of 88.2×10⁻⁶/K, and the shears are engineering strains. The tensor's principal values are −9.7, 37.3, 60.6×10⁻⁶/K. Zero-point motion alone swells the static cell by 2.91% in volume. The heat capacity at constant pressure adds T·V·α·C·α, which is 0.0568 k per atom at 300 K.

| T (K) | γ = αBV/Cv | α along a (10⁻⁶/K) | along b | along c | α volume | Volume over the static one (%) | Cp (J/(K mol of atoms)) |
| --- | --- | --- | --- | --- | --- | --- | --- |
| 30 | 0.833 | 10.58 | 17.28 | −2.32 | 28.87 | 2.943 | 5.638 |
| 40 | 0.887 | 13.56 | 20.49 | 0.37 | 38.00 | 2.977 | 6.971 |
| 50 | 0.917 | 15.46 | 22.68 | 2.58 | 44.39 | 3.018 | 7.881 |
| 75 | 0.954 | 17.59 | 26.41 | 6.55 | 54.20 | 3.143 | 9.276 |
| 100 | 0.967 | 18.08 | 29.39 | 9.11 | 60.30 | 3.286 | 10.205 |
| 125 | 0.968 | 18.13 | 31.97 | 11.09 | 65.13 | 3.443 | 11.039 |
| 150 | 0.962 | 18.21 | 34.13 | 12.86 | 69.43 | 3.611 | 11.875 |
| 200 | 0.939 | 18.75 | 37.35 | 16.07 | 77.00 | 3.978 | 13.558 |
| 250 | 0.914 | 19.65 | 39.55 | 18.73 | 83.22 | 4.379 | 15.144 |
| 300 | 0.890 | 20.63 | 41.14 | 20.80 | 88.20 | 4.808 | 16.558 |
| 350 | 0.870 | 21.56 | 42.35 | 22.40 | 92.18 | 5.259 | 17.792 |
| 400 | 0.854 | 22.40 | 43.32 | 23.63 | 95.38 | 5.729 | 18.867 |
| 450 | 0.840 | 23.14 | 44.12 | 24.59 | 97.99 | 6.212 | 19.804 |
| 500 | 0.828 | 23.79 | 44.78 | 25.35 | 100.13 | 6.708 | 20.625 |

Under 30 K the mesh is too coarse for the few modes that count. By 600 K the strain from warming has passed 1.7% in the mean or 3% in one direction, and a theory of first order gives no value.

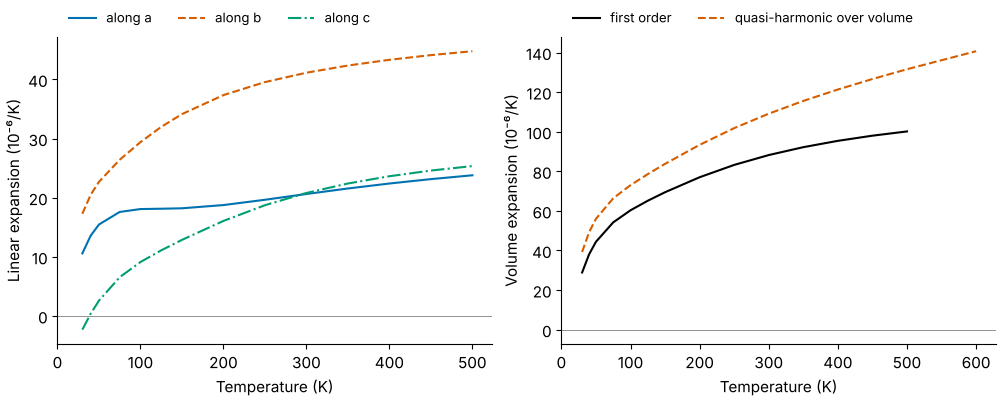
The coefficients of thermal expansion of S29, along the conventional cell's axes to first order (left) and of its volume (right). The first-order curves end before the strain from warming passes 1.7% in the mean or 3% in one direction. The quasi-harmonic curve ends where its least free energy leaves the volumes in the fit, or at 1,000 K.

#### The quasi-harmonic approximation over volume

At each of these volumes the cell's shape and the atoms were relaxed in the static potential, and the phonons were calculated again. Energies are in meV per atom, the static one being measured from the static minimum.

| Change (%) | Volume (Å³/atom) | Static energy | Static pressure (GPa) | Lowest mode (THz) | Mean (THz) | Phonons' free energy at 0 K | 300 K | 600 K | 900 K | In the fit |
| --- | --- | --- | --- | --- | --- | --- | --- | --- | --- | --- |
| −3.5 | 22.400 | 1.08 | 0.440 | 0.10 | 15.854 | 98.35 | 48.74 | −56.01 | −193.52 | yes |
| −2.0 | 22.748 | 0.35 | 0.241 | 0.10 | 15.725 | 97.55 | 47.32 | −58.33 | −196.82 | yes |
| −1.0 | 22.980 | 0.09 | 0.119 | 0.09 | 15.643 | 97.04 | 46.46 | −59.71 | −198.78 | yes |
| 0.0 | 23.212 | 0.00 | 0.000 | 0.10 | 15.566 | 96.56 | 45.74 | −60.85 | −200.37 | yes |
| 1.0 | 23.444 | 0.08 | −0.113 | 0.10 | 15.482 | 96.04 | 44.82 | −62.36 | −202.52 | yes |
| 2.0 | 23.676 | 0.33 | −0.220 | 0.09 | 15.405 | 95.56 | 44.00 | −63.68 | −204.39 | yes |
| 3.5 | 24.025 | 0.97 | −0.369 | 0.09 | 15.298 | 94.90 | 42.92 | −65.41 | −206.83 | yes |
| 5.0 | 24.373 | 1.92 | −0.505 | 0.09 | 15.188 | 94.22 | 41.61 | −67.61 | −209.98 | yes |
| 7.0 | 24.837 | 3.62 | −0.663 | 0.09 | 15.061 | 93.43 | 40.16 | −69.99 | −213.36 | yes |
| 9.5 | 25.417 | 6.33 | −0.832 | 0.08 | 14.907 | 92.48 | 38.28 | −73.14 | −217.87 | yes |

The static energy is fitted by a third-order Birch–Murnaghan curve, which gives the calculated pressures within 0.01 GPa, and the phonons' free energy by a parabola, which misses it at 300 K by at most 0.092 meV per atom. Their sum F is least at the equilibrium volume. There B = V·∂²F/∂V², α = (∂s/∂V)/B with s the entropy, and Cp = Cv + T·V·B·α².

| T (K) | Volume (Å³/atom) | B (GPa) | α volume (10⁻⁶/K) | The same to first order | Cp (J/(K mol of atoms)) |
| --- | --- | --- | --- | --- | --- |
| 0 | 23.8911 | 11.0 | 0.0 | 0.0 | 0.000 |
| 50 | 23.9258 | 10.8 | 56.0 | 44.4 | 8.016 |
| 75 | 23.9628 | 10.7 | 66.4 | 54.2 | 9.390 |
| 100 | 24.0043 | 10.6 | 73.0 | 60.3 | 10.323 |
| 125 | 24.0503 | 10.5 | 78.6 | 65.1 | 11.176 |
| 150 | 24.0994 | 10.4 | 83.8 | 69.4 | 12.034 |
| 200 | 24.2057 | 10.2 | 93.4 | 77.0 | 13.758 |
| 250 | 24.3249 | 10.0 | 101.8 | 83.2 | 15.375 |
| 300 | 24.4532 | 9.7 | 109.1 | 88.2 | 16.814 |
| 350 | 24.5912 | 9.5 | 115.5 | 92.2 | 18.075 |
| 400 | 24.7368 | 9.3 | 121.3 | 95.4 | 19.179 |
| 450 | 24.8907 | 9.0 | 126.6 | 98.0 | 20.150 |
| 500 | 25.0522 | 8.8 | 131.5 | 100.1 | 21.012 |
| 600 | 25.3954 | 8.3 | 140.7 | none | 22.473 |

By 700 K the least free energy has left the volumes in the fit, and no value is given.

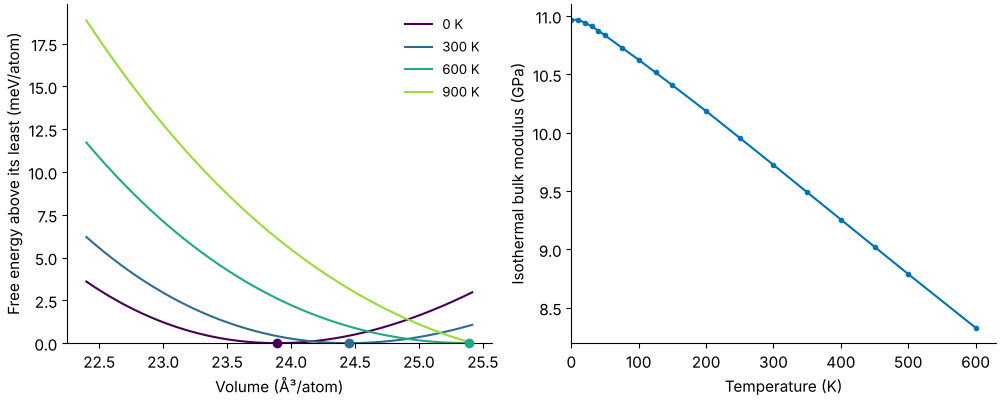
The fitted quasi-harmonic free energy of S29 against volume, each curve measured from its own lowest value, with a dot on each minimum that lies inside the range (left). The bulk modulus is the curvature at the minimum (right).

#### Error bars

The first-order calculation was repeated with a supercell of 144 atoms, a mesh of 6×4×4 and strains of ±1.0%. Its lowest mode is 0.14 THz. At 300 K the two runs give the following.

| Run | α along a (10⁻⁶/K) | along b | along c | α volume | γ = αBV/Cv | Static B (GPa) | Cp (J/(K mol of atoms)) | Entropy (J/(K mol of atoms)) |
| --- | --- | --- | --- | --- | --- | --- | --- | --- |
| Main | 20.63 | 41.14 | 20.80 | 88.20 | 0.89 | 11.62 | 16.56 | 27.40 |
| Repeated | 16.16 | 37.76 | 37.41 | 91.35 | 0.92 | 11.57 | 16.58 | 27.45 |

The fit over volume was repeated without an outer volume.

| Fit | B (GPa) | α volume (10⁻⁶/K) |
| --- | --- | --- |
| All volumes | 9.72 | 109.10 |
| Without the smallest | 9.44 | 113.07 |
| Without the largest | 10.09 | 103.10 |

| Value | Source | Arithmetic | Change |
| --- | --- | --- | --- |
| Volume expansion, first order (10⁻⁶/K) | supercell, mesh and strain | 91.35 − 88.20 | 3.15 |
| Volume expansion, first order (10⁻⁶/K) | the two theories | 109.10 − 88.20 | 20.90 |
| Volume expansion, quasi-harmonic over volume (10⁻⁶/K) | the two theories | 88.20 − 109.10 | −20.90 |
| Volume expansion, quasi-harmonic over volume (10⁻⁶/K) | the fit's range | 103.10 − 109.10 | −6.00 |
| Grüneisen parameter, αBV/Cv | supercell, mesh and strain | 0.92 − 0.89 | 0.03 |
| Grüneisen parameter, αBV/Cv | the two theories | 20.90 × 0.0101, which is BV/Cv in 10⁶ K | 0.21 |
| Cp (J/(K mol of atoms)) | supercell, mesh and strain | 16.58 − 16.56 | 0.02 |
| Cp (J/(K mol of atoms)) | the expansion's bar | 2 × 21.14/107.59 × 0.47, which is Cp − Cv; 107.59 is the sum of the principal expansions without their signs | 0.18 |
| Vibrational entropy (J/(K mol of atoms)) | supercell, mesh and strain | 27.45 − 27.40 | 0.05 |
| Static bulk modulus (GPa) | supercell, mesh and strain | 11.57 − 11.62 | −0.05 |
| Bulk modulus, quasi-harmonic over volume (GPa) | the fit's range | 10.09 − 9.72 | 0.37 |

A value's bar is the root of the sum of the squares of its changes, and at least one in the last place that is printed.

### The polymorph's values

| At 300 K | Value | Error bar | The bar covers |
| --- | --- | --- | --- |
| Volume expansion, first order (10⁻⁶/K) | 88.2 | ±21.1 | supercell, mesh and strain; the two theories |
| Volume expansion, quasi-harmonic over volume (10⁻⁶/K) | 109.1 | ±21.7 | the two theories; the fit's range |
| Grüneisen parameter, αBV/Cv | 0.89 | ±0.21 | supercell, mesh and strain; the two theories |
| Cp (J/(K mol of atoms)) | 16.56 | ±0.18 | supercell, mesh and strain; the expansion's bar |
| Vibrational entropy (J/(K mol of atoms)) | 27.40 | ±0.05 | supercell, mesh and strain |
| Static bulk modulus (GPa) | 11.6 | ±0.1 | supercell, mesh and strain |
| Bulk modulus, quasi-harmonic over volume (GPa) | 9.7 | ±0.4 | the fit's range |
| Cp (J/(g K)) | 0.333 | ±0.004 | supercell, mesh and strain; the expansion's bar |
| Debye temperature of the hot limit, from the mean square frequency (K) | 1354 | not calculated | nothing |

The linear expansion of S29 at 300 K, to first order and in 10⁻⁶/K, is:

| Run | Along a | Along b | Along c | Least principal value | Middle | Greatest |
| --- | --- | --- | --- | --- | --- | --- |
| Main | 20.6 | 41.1 | 20.8 | −9.7 | 37.3 | 60.6 |
| Repeated with other settings | 16.2 | 37.8 | 37.4 | −4.2 | 43.6 | 52.0 |

As a test, six supercells were drawn from the harmonic phonons' own distribution of displacements, with zero-point motion. This is the rms force that the harmonic constants miss in them, as a share of the whole, at the first of 100, 300 and 600 K where it passes 40%. A large share need not shift an element's mean frequency much.

| T (K) | All atoms of S29 | H | Sc | Fe | Co | Ga | Cs |
| --- | --- | --- | --- | --- | --- | --- | --- |
| 100 | 39% | 39% | 35% | 38% | 37% | 46% | 45% |
| 300 | 49% | 50% | 38% | 50% | 34% | 59% | 52% |

No bar covers anharmonicity beyond the quasi-harmonic level or the functional's error. The potential has no spins, so magnetic order, its heat capacity and its coupling to the lattice are left out. In S29 49% of the rms force at 300 K isn't harmonic, so its values at that temperature and above are rough. For Ga in S29 46% of the rms force isn't harmonic at 100 K, so that element's motion is rough from there. No separate long-range electric term is added to the phonons, so the splitting of longitudinal from transverse optical modes is missing at Γ and rough near it. Values above room temperature assume that the phase survives.

## Powder patterns and thermal motion of polymorph S29

DFT here is VASP in r²SCAN+rVV10.

The phonons here are calculated in the learned interatomic potential that was used for the structure search.

A powder pattern is how a laboratory would recognise the phase. The lines' places follow from the cell by Bragg's law, λ = 2d sin θ, and their strengths from the structure factor F = Σ f·exp(−2π² g·U·g)·exp(2πi g·r), summed over the atoms. Here g is the reciprocal vector of length 1/d, r an atom's place, U its tensor of mean square displacements, and f its scattering strength. For X-rays f starts at the atomic number and falls with sin θ/λ, and for neutrons it's a fixed length, which doesn't grow with the atomic number. Both come from standard tables for neutral, natural atoms. The wavelength is set to λ = 1.5406 Å (copper Kα₁) throughout.

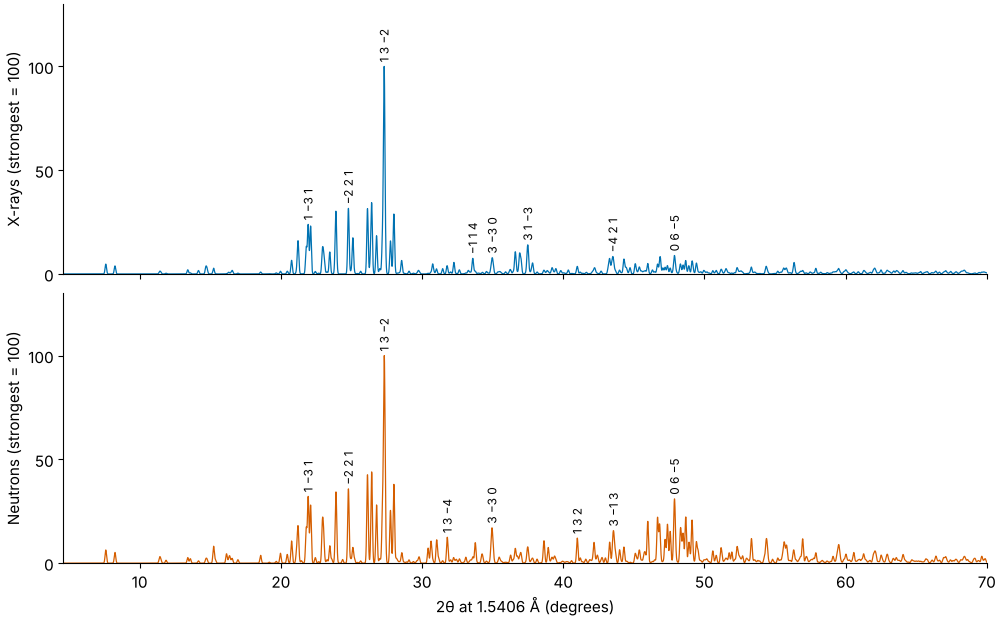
The calculated powder pattern of S29, for X-rays (top) and neutrons (bottom). Lines are given a full width of 0.12°, and some strong peaks are labelled, in the conventional cell of S29, by the reflection that adds the most at their top.

### Polymorph S29

DFT's static cell, in P1, has a = 8.238, b = 12.261 and c = 13.027 Å, with α = 114.4°, β = 96.8° and γ = 105.5°. The thermal strain comes from the learned potential's phonons in twelve strained cells. To first order it is the elastic compliance times Σ E·γ/V, where E is a mode's energy with its zero-point part, γ its Grüneisen tensor and V the volume. At 300 K that gives 1.38%, 1.96% and 1.29% along a, b and c. The cell then has a = 8.352, b = 12.501 and c = 13.195 Å, with α = 113.8°, β = 97.6° and γ = 105.4°, which is 4.9% larger in volume. The fractional coordinates are left as DFT's.

#### Thermal motion

An atom of mass m has U = Σ E·e·e*/(m·ω²), averaged over the mesh's wave vectors and summed over the branches, where E is a mode's energy with its zero-point part and e the atom's part of its eigenvector. These come from the learned potential's harmonic phonons, on a mesh of 8×6×6. A finite mesh misses a little of the longest waves' motion. At 300 K the distinct sites have the following, in Å², with B = 8π²U for the mean.

| Element and Wyckoff letter | x | y | z | Least U | Middle | Greatest | Mean U | B |
| --- | --- | --- | --- | --- | --- | --- | --- | --- |
| H a | 0.1908 | 0.5177 | 0.1700 | 0.0381 | 0.0695 | 0.0890 | 0.0655 | 5.18 |
| H a | 0.0083 | 0.2972 | 0.1446 | 0.0376 | 0.0689 | 0.2286 | 0.1117 | 8.82 |
| H a | 0.3054 | 0.4293 | 0.3005 | 0.0365 | 0.0875 | 0.1835 | 0.1025 | 8.09 |
| H a | 0.3120 | 0.8262 | 0.4066 | 0.0472 | 0.0551 | 0.0640 | 0.0554 | 4.38 |
| H a | 0.7824 | 0.9276 | 0.2870 | 0.0346 | 0.0445 | 0.0713 | 0.0501 | 3.96 |
| H a | 0.8871 | 0.9014 | 0.1326 | 0.0321 | 0.0433 | 0.0712 | 0.0489 | 3.86 |
| H a | 0.7166 | 0.7380 | 0.1337 | 0.0315 | 0.0418 | 0.0726 | 0.0487 | 3.84 |
| H a | 0.6875 | 0.9965 | 0.1603 | 0.0331 | 0.0462 | 0.0490 | 0.0428 | 3.38 |
| H a | 0.6289 | 0.8036 | 0.0164 | 0.0339 | 0.0466 | 0.0558 | 0.0454 | 3.59 |
| H a | 0.5092 | 0.8227 | 0.1635 | 0.0334 | 0.0464 | 0.0478 | 0.0425 | 3.36 |
| H a | 0.7785 | 0.5157 | 0.1797 | 0.0553 | 0.0734 | 0.0983 | 0.0757 | 5.98 |
| H a | 0.8241 | 0.3379 | 0.4069 | 0.0472 | 0.0551 | 0.0688 | 0.0570 | 4.50 |
| H a | 0.2977 | 0.3297 | 0.0792 | 0.0390 | 0.1026 | 0.3245 | 0.1554 | 12.27 |
| H a | 0.2717 | 0.0777 | 0.1499 | 0.0470 | 0.0832 | 0.2125 | 0.1143 | 9.02 |
| H a | 0.8293 | 0.7434 | 0.5340 | 0.0309 | 0.0541 | 0.0639 | 0.0496 | 3.92 |
| H a | 0.7453 | 0.7594 | 0.7057 | 0.0338 | 0.0449 | 0.0646 | 0.0478 | 3.77 |
| H a | 0.9239 | 0.9428 | 0.7060 | 0.0332 | 0.0479 | 0.0638 | 0.0483 | 3.81 |
| H a | 0.0816 | 0.5834 | 0.9215 | 0.0455 | 0.0533 | 0.0681 | 0.0557 | 4.39 |
| H a | 0.5343 | 0.3604 | 0.8462 | 0.0368 | 0.0520 | 0.1170 | 0.0686 | 5.42 |
| H a | 0.6733 | 0.3568 | 0.6627 | 0.0348 | 0.0730 | 0.1116 | 0.0731 | 5.77 |
| H a | 0.4386 | 0.1281 | 0.6515 | 0.0338 | 0.0717 | 0.0795 | 0.0617 | 4.87 |
| H a | 0.3173 | 0.2342 | 0.5122 | 0.0352 | 0.0787 | 0.0945 | 0.0695 | 5.48 |
| H a | 0.1938 | 0.2573 | 0.7136 | 0.0400 | 0.0484 | 0.0945 | 0.0610 | 4.81 |
| H a | 0.4268 | 0.4747 | 0.7151 | 0.0366 | 0.0436 | 0.0815 | 0.0539 | 4.26 |
| H a | 0.5964 | 0.0833 | 0.9106 | 0.0451 | 0.0515 | 0.0727 | 0.0564 | 4.46 |
| H a | 0.0212 | 0.8542 | 0.8060 | 0.0302 | 0.0516 | 0.0611 | 0.0476 | 3.76 |
| H a | 0.1145 | 0.8411 | 0.6431 | 0.0334 | 0.0512 | 0.0582 | 0.0476 | 3.76 |
| H a | 0.9318 | 0.6593 | 0.6427 | 0.0319 | 0.0530 | 0.0566 | 0.0472 | 3.72 |
| Sc a | 0.4321 | 0.2993 | 0.6801 | 0.0206 | 0.0229 | 0.0319 | 0.0251 | 1.98 |
| Fe a | 0.9272 | 0.8000 | 0.6721 | 0.0206 | 0.0223 | 0.0239 | 0.0223 | 1.76 |
| Co a | 0.7017 | 0.8658 | 0.1499 | 0.0212 | 0.0221 | 0.0287 | 0.0240 | 1.90 |
| Ga a | 0.2007 | 0.3913 | 0.1731 | 0.0283 | 0.0315 | 0.0391 | 0.0330 | 2.60 |
| Cs a | 0.0448 | 0.1663 | 0.3098 | 0.0271 | 0.0333 | 0.0402 | 0.0335 | 2.65 |
| Cs a | 0.8841 | 0.0057 | 0.9750 | 0.0257 | 0.0298 | 0.0472 | 0.0343 | 2.71 |
| Cs a | 0.0673 | 0.7413 | 0.1712 | 0.0275 | 0.0322 | 0.0686 | 0.0428 | 3.38 |
| Cs a | 0.3344 | 0.8608 | 0.9602 | 0.0301 | 0.0396 | 0.0590 | 0.0429 | 3.39 |
| Cs a | 0.5874 | 0.7033 | 0.3151 | 0.0269 | 0.0304 | 0.0467 | 0.0347 | 2.74 |
| Cs a | 0.4005 | 0.5413 | 0.9852 | 0.0281 | 0.0302 | 0.0487 | 0.0357 | 2.82 |
| Cs a | 0.6149 | 0.2527 | 0.1639 | 0.0322 | 0.0455 | 0.0501 | 0.0426 | 3.36 |
| Cs a | 0.8478 | 0.3361 | 0.9198 | 0.0393 | 0.0395 | 0.1253 | 0.0680 | 5.37 |
| Cs a | 0.7861 | 0.6494 | 0.8599 | 0.0271 | 0.0286 | 0.0313 | 0.0290 | 2.29 |
| Cs a | 0.5854 | 0.4830 | 0.5106 | 0.0296 | 0.0338 | 0.0457 | 0.0364 | 2.87 |
| Cs a | 0.5340 | 0.9050 | 0.6522 | 0.0294 | 0.0329 | 0.0764 | 0.0462 | 3.65 |
| Cs a | 0.5296 | 0.0691 | 0.3679 | 0.0330 | 0.0409 | 0.0579 | 0.0440 | 3.47 |
| Cs a | 0.2681 | 0.1175 | 0.8492 | 0.0292 | 0.0342 | 0.0465 | 0.0366 | 2.89 |
| Cs a | 0.0635 | 0.9726 | 0.5072 | 0.0274 | 0.0301 | 0.0459 | 0.0345 | 2.72 |
| Cs a | 0.0461 | 0.4433 | 0.6565 | 0.0261 | 0.0360 | 0.0560 | 0.0394 | 3.11 |
| Cs a | 0.0398 | 0.5956 | 0.4125 | 0.0298 | 0.0354 | 0.0570 | 0.0407 | 3.22 |

| T (K) | Mean U of H | Mean U of Sc | Mean U of Fe | Mean U of Co | Mean U of Ga | Mean U of Cs |
| --- | --- | --- | --- | --- | --- | --- |
| 0 | 0.0285 | 0.0033 | 0.0028 | 0.0027 | 0.0036 | 0.0030 |
| 100 | 0.0370 | 0.0091 | 0.0080 | 0.0085 | 0.0115 | 0.0136 |
| 200 | 0.0498 | 0.0170 | 0.0150 | 0.0162 | 0.0221 | 0.0268 |
| 300 | 0.0644 | 0.0251 | 0.0223 | 0.0240 | 0.0330 | 0.0401 |
| 400 | 0.0802 | 0.0333 | 0.0295 | 0.0319 | 0.0438 | 0.0534 |
| 600 | 0.1134 | 0.0498 | 0.0442 | 0.0477 | 0.0656 | 0.0800 |
| 900 | 0.1651 | 0.0746 | 0.0661 | 0.0714 | 0.0984 | 0.1200 |

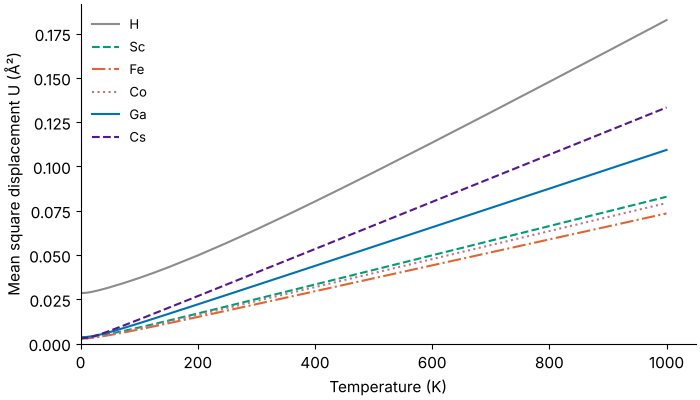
The harmonic mean square displacement along one direction in S29, averaged over directions and over each element's atoms. What remains at 0 K is zero-point motion.

#### The strongest X-ray line, worked through

For 1 3 −2, d = 3.2631 Å, so 2θ = 27.31° and sin θ/λ = 0.1532 per Å. Each element's sum is over its atoms in the calculated cell of 48, and holds their phases and thermal factors.

| Element | f (electrons) | Sum, real part | Imaginary part |
| --- | --- | --- | --- |
| H | 0.70 | 1.799 | 1.268 |
| Sc | 16.54 | 0.937 | −0.179 |
| Fe | 21.70 | 0.954 | −0.102 |
| Co | 22.77 | 0.961 | −0.004 |
| Ga | 26.64 | 0.923 | 0.166 |
| Cs | 47.08 | 14.212 | −0.362 |

Adding f times each sum gives |F| = 753.2 electrons. The line's strength is |F|² times the number of equivalent reflections, 2, times the Lorentz and polarisation factor (1 + cos²2θ)/(sin²θ·cos θ) = 33.0. Neutrons have the same form without the factor 1 + cos²2θ.

#### Lines

From 2θ = 3.1° to 70°, 443 distinct reflections reach 1% of the strongest for X-rays or for neutrons. These are the 150 strongest. Reflections that overlap are listed apart.

| h k l | d (Å) | 2θ (°) | Equivalents | X-ray F (electrons) | X-ray strength (strongest = 100) | Neutron F (fm) | Neutron strength (strongest = 100) |
| --- | --- | --- | --- | --- | --- | --- | --- |
| 0 0 1 | 11.6190 | 7.60 | 2 | 55.9 | 7.5 | 10.7 | 13.9 |
| 0 1 0 | 10.7065 | 8.25 | 2 | 52.2 | 5.6 | 9.5 | 9.3 |
| 1 0 0 | 7.7467 | 11.41 | 2 | 38.7 | 1.6 | 10.0 | 5.5 |
| 1 −1 1 | 6.5979 | 13.41 | 2 | 64.2 | 3.2 | 12.2 | 5.9 |
| 0 1 −2 | 6.5101 | 13.59 | 2 | 26.4 | 0.5 | 10.8 | 4.5 |
| 0 2 −1 | 6.0254 | 14.69 | 2 | 88.1 | 4.9 | 10.9 | 3.9 |
| 0 0 2 | 5.8095 | 15.24 | 2 | 86.3 | 4.4 | 24.0 | 17.7 |
| 1 −2 1 | 5.4826 | 16.15 | 2 | 18.5 | 0.2 | 19.0 | 9.9 |
| 1 0 −2 | 5.4082 | 16.38 | 2 | 22.2 | 0.3 | 15.6 | 6.5 |
| 1 −1 2 | 4.7745 | 18.57 | 2 | 61.2 | 1.5 | 19.9 | 8.3 |
| −1 2 1 | 4.4421 | 19.97 | 2 | 77.7 | 2.1 | 24.0 | 10.5 |
| 0 1 2 | 4.3392 | 20.45 | 2 | 67.1 | 1.5 | 21.5 | 8.0 |
| 1 1 1 | 4.2748 | 20.76 | 2 | 182.8 | 10.5 | 37.2 | 23.3 |
| 1 2 −2 | 4.2048 | 21.11 | 2 | 67.9 | 1.4 | 25.5 | 10.6 |
| 0 2 1 | 4.1863 | 21.21 | 2 | 257.3 | 19.8 | 41.5 | 27.9 |
| 0 2 −3 | 4.1780 | 21.25 | 2 | 154.6 | 7.1 | 29.0 | 13.5 |
| 1 1 −3 | 4.0738 | 21.80 | 2 | 265.2 | 19.9 | 48.7 | 36.3 |
| 1 −3 1 | 4.0485 | 21.94 | 2 | 364.3 | 37.1 | 65.4 | 64.8 |
| −2 1 1 | 4.0466 | 21.95 | 2 | 26.7 | 0.2 | 17.8 | 4.8 |
| 2 0 −1 | 4.0175 | 22.11 | 2 | 364.8 | 36.6 | 64.1 | 61.3 |
| 2 0 0 | 3.8733 | 22.94 | 2 | 213.5 | 11.6 | 42.4 | 25.0 |
| 0 0 3 | 3.8730 | 22.94 | 2 | 143.1 | 5.2 | 32.3 | 14.5 |
| 1 −3 2 | 3.8591 | 23.03 | 2 | 217.3 | 11.9 | 44.6 | 27.4 |
| 1 −3 0 | 3.7881 | 23.47 | 2 | 263.2 | 16.8 | 37.1 | 18.3 |
| 2 0 −2 | 3.7248 | 23.87 | 2 | 263.8 | 16.3 | 34.3 | 15.2 |
| 2 −2 1 | 3.7186 | 23.91 | 2 | 387.2 | 35.0 | 70.4 | 63.5 |
| −2 2 1 | 3.5892 | 24.79 | 2 | 481.5 | 50.2 | 81.0 | 78.6 |
| 1 −1 3 | 3.5449 | 25.10 | 2 | 361.6 | 27.5 | 37.3 | 16.3 |
| 2 0 1 | 3.4067 | 26.14 | 2 | 508.5 | 50.0 | 93.1 | 93.6 |
| −1 1 3 | 3.3799 | 26.35 | 2 | 224.2 | 9.6 | 14.5 | 2.3 |
| 1 −3 3 | 3.3691 | 26.43 | 2 | 525.1 | 52.1 | 95.3 | 96.0 |
| 1 1 2 | 3.3264 | 26.78 | 2 | 398.8 | 29.2 | 77.3 | 61.6 |
| −1 3 1 | 3.2759 | 27.20 | 2 | 374.6 | 24.9 | 73.6 | 54.2 |
| 1 3 −2 | 3.2631 | 27.31 | 2 | 753.2 | 100.0 | 100.3 | 100.0 |
| 0 2 2 | 3.2609 | 27.33 | 2 | 514.4 | 46.6 | 95.1 | 89.7 |
| 0 2 −4 | 3.2551 | 27.38 | 2 | 377.9 | 25.0 | 73.6 | 53.6 |
| 2 0 −3 | 3.2107 | 27.76 | 2 | 380.3 | 24.6 | 75.3 | 54.5 |
| 1 1 −4 | 3.1834 | 28.01 | 2 | 523.5 | 45.8 | 93.8 | 83.3 |
| 1 3 −1 | 3.1641 | 28.18 | 2 | 38.8 | 0.2 | 22.5 | 4.7 |
| −2 2 2 | 3.1234 | 28.56 | 2 | 248.5 | 9.9 | 28.3 | 7.3 |
| 2 2 −2 | 2.9956 | 29.80 | 2 | 38.1 | 0.2 | 25.9 | 5.7 |
| 2 2 −1 | 2.9351 | 30.43 | 2 | 60.6 | 0.5 | 44.3 | 15.9 |
| 0 4 −1 | 2.9177 | 30.62 | 2 | 78.1 | 0.8 | 31.6 | 8.0 |
| 0 4 −3 | 2.9148 | 30.65 | 2 | 47.4 | 0.3 | 44.7 | 16.0 |
| 0 0 4 | 2.9047 | 30.76 | 2 | 225.7 | 7.0 | 17.4 | 2.4 |
| 1 3 0 | 2.8788 | 31.04 | 2 | 81.5 | 0.9 | 53.5 | 22.3 |
| 2 2 −3 | 2.8675 | 31.17 | 2 | 24.0 | 0.1 | 26.0 | 5.2 |
| 2 −2 3 | 2.8142 | 31.77 | 2 | 196.1 | 4.9 | 26.9 | 5.4 |
| 1 3 −4 | 2.8124 | 31.79 | 2 | 108.7 | 1.5 | 54.6 | 22.3 |
| −3 1 1 | 2.7752 | 32.23 | 2 | 105.3 | 1.4 | 27.0 | 5.3 |
| 1 −1 4 | 2.7724 | 32.26 | 2 | 249.8 | 7.7 | 9.1 | 0.6 |
| 2 0 −4 | 2.7041 | 33.10 | 2 | 81.1 | 0.8 | 30.2 | 6.3 |
| −1 1 4 | 2.6658 | 33.59 | 2 | 302.7 | 10.4 | 12.2 | 1.0 |
| 1 1 3 | 2.6646 | 33.61 | 2 | 92.0 | 1.0 | 28.3 | 5.4 |
| −2 2 3 | 2.6519 | 33.77 | 2 | 135.3 | 2.0 | 57.0 | 21.7 |
| 0 2 3 | 2.6186 | 34.22 | 2 | 3.1 | 0.0 | 26.9 | 4.7 |
| 0 2 −5 | 2.6145 | 34.27 | 2 | 100.0 | 1.1 | 29.6 | 5.7 |
| 3 −1 1 | 2.5701 | 34.88 | 2 | 181.2 | 3.4 | 41.4 | 10.8 |
| 3 −3 0 | 2.5648 | 34.96 | 2 | 271.4 | 7.6 | 66.6 | 27.8 |
| 2 −4 3 | 2.5591 | 35.04 | 2 | 173.3 | 3.1 | 36.3 | 8.2 |
| 1 3 1 | 2.5297 | 35.46 | 2 | 96.6 | 0.9 | 30.3 | 5.6 |
| −3 3 1 | 2.4738 | 36.29 | 2 | 132.6 | 1.7 | 32.6 | 6.2 |
| 3 1 −1 | 2.4540 | 36.59 | 2 | 325.5 | 9.9 | 39.5 | 9.0 |
| 1 −5 3 | 2.4514 | 36.63 | 2 | 296.4 | 8.2 | 36.8 | 7.8 |
| −3 1 3 | 2.4431 | 36.76 | 2 | 116.3 | 1.3 | 35.4 | 7.2 |
| 1 −5 1 | 2.4337 | 36.90 | 2 | 394.5 | 14.3 | 30.8 | 5.4 |
| 2 2 1 | 2.4268 | 37.01 | 2 | 301.1 | 8.3 | 29.3 | 4.8 |
| 3 −3 2 | 2.3995 | 37.45 | 2 | 352.0 | 11.0 | 40.8 | 9.2 |
| 3 1 −3 | 2.3956 | 37.51 | 2 | 384.4 | 13.1 | 32.7 | 5.9 |
| 0 4 −5 | 2.3757 | 37.84 | 2 | 288.2 | 7.2 | 27.8 | 4.2 |
| 3 −1 2 | 2.3288 | 38.63 | 2 | 84.4 | 0.6 | 47.9 | 11.9 |
| −1 3 3 | 2.3274 | 38.66 | 2 | 99.3 | 0.8 | 42.9 | 9.6 |
| 2 −4 4 | 2.3117 | 38.93 | 2 | 81.9 | 0.5 | 49.6 | 12.7 |
| −3 3 2 | 2.2965 | 39.20 | 2 | 217.5 | 3.8 | 30.7 | 4.8 |
| 2 0 −5 | 2.2862 | 39.38 | 2 | 79.5 | 0.5 | 35.3 | 6.3 |
| 1 3 2 | 2.1997 | 41.00 | 2 | 169.6 | 2.1 | 67.7 | 21.5 |
| −1 1 5 | 2.1889 | 41.21 | 2 | 108.2 | 0.8 | 32.4 | 4.9 |
| 1 3 −6 | 2.1408 | 42.18 | 2 | 182.8 | 2.3 | 67.4 | 20.2 |
| 2 4 −2 | 2.1291 | 42.42 | 2 | 23.3 | 0.0 | 32.8 | 4.7 |
| 1 5 −4 | 2.1130 | 42.76 | 2 | 23.2 | 0.0 | 34.3 | 5.1 |
| 2 4 −4 | 2.1024 | 42.99 | 2 | 20.3 | 0.0 | 35.8 | 5.5 |
| 3 −5 1 | 2.0884 | 43.29 | 2 | 361.3 | 8.4 | 66.8 | 19.0 |
| −4 2 1 | 2.0784 | 43.51 | 2 | 365.4 | 8.5 | 61.1 | 15.7 |
| 3 −1 3 | 2.0752 | 43.58 | 2 | 220.1 | 3.1 | 63.1 | 16.8 |
| 3 −5 2 | 2.0727 | 43.63 | 2 | 125.4 | 1.0 | 43.3 | 7.9 |
| 4 −2 0 | 2.0693 | 43.71 | 2 | 113.2 | 0.8 | 39.0 | 6.3 |
| 2 −4 5 | 2.0568 | 43.99 | 2 | 209.4 | 2.7 | 57.6 | 13.7 |
| 2 −2 5 | 2.0435 | 44.29 | 2 | 389.0 | 9.3 | 60.1 | 14.8 |
| 0 6 −3 | 2.0085 | 45.10 | 2 | 252.7 | 3.8 | 42.7 | 7.2 |
| 3 3 −3 | 1.9970 | 45.38 | 2 | 253.3 | 3.7 | 38.9 | 5.9 |
| 3 −3 4 | 1.9818 | 45.75 | 2 | 25.5 | 0.0 | 40.9 | 6.5 |
| 0 6 −4 | 1.9784 | 45.83 | 2 | 137.0 | 1.1 | 37.9 | 5.5 |
| −2 4 3 | 1.9719 | 45.99 | 2 | 363.1 | 7.4 | 105.0 | 42.2 |
| −3 1 5 | 1.9444 | 46.68 | 2 | 362.0 | 7.1 | 110.8 | 45.8 |
| −2 2 5 | 1.9388 | 46.82 | 2 | 288.4 | 4.5 | 96.4 | 34.5 |
| 0 0 6 | 1.9365 | 46.88 | 2 | 348.6 | 6.5 | 44.5 | 7.3 |
| 2 −6 4 | 1.9295 | 47.06 | 2 | 290.2 | 4.5 | 21.2 | 1.7 |
| 4 −4 0 | 1.9236 | 47.21 | 2 | 298.6 | 4.7 | 80.0 | 23.4 |
| 3 3 −1 | 1.9172 | 47.38 | 2 | 335.1 | 5.9 | 95.7 | 33.3 |
| 4 −4 1 | 1.9162 | 47.41 | 2 | 40.0 | 0.1 | 41.8 | 6.3 |
| 2 4 0 | 1.9097 | 47.58 | 2 | 282.5 | 4.2 | 93.3 | 31.5 |
| 0 6 −1 | 1.8994 | 47.85 | 2 | 261.8 | 3.5 | 53.9 | 10.4 |
| 1 5 0 | 1.8992 | 47.86 | 2 | 338.8 | 5.9 | 95.6 | 32.7 |
| 0 6 −5 | 1.8971 | 47.91 | 2 | 369.2 | 7.0 | 101.3 | 36.7 |
| 4 −2 2 | 1.8829 | 48.30 | 2 | 371.2 | 6.9 | 91.9 | 29.7 |
| 2 2 3 | 1.8805 | 48.36 | 2 | 135.3 | 0.9 | 61.1 | 13.1 |
| 3 −5 4 | 1.8759 | 48.49 | 2 | 364.2 | 6.6 | 91.7 | 29.4 |
| 1 5 −6 | 1.8692 | 48.67 | 2 | 241.9 | 2.9 | 81.2 | 22.9 |
| 1 1 5 | 1.8692 | 48.67 | 2 | 336.8 | 5.6 | 67.1 | 15.7 |
| −3 3 4 | 1.8684 | 48.70 | 2 | 46.6 | 0.1 | 40.7 | 5.8 |
| 3 3 −5 | 1.8612 | 48.90 | 2 | 272.2 | 3.6 | 63.1 | 13.7 |
| 4 −4 2 | 1.8593 | 48.95 | 2 | 129.4 | 0.8 | 49.1 | 8.3 |
| 2 4 −6 | 1.8533 | 49.12 | 2 | 358.7 | 6.2 | 105.6 | 38.2 |
| −1 1 6 | 1.8521 | 49.15 | 2 | 277.5 | 3.7 | 43.9 | 6.6 |
| 0 2 −7 | 1.8426 | 49.42 | 2 | 340.0 | 5.5 | 69.0 | 16.1 |
| 0 4 −7 | 1.8383 | 49.55 | 2 | 155.1 | 1.1 | 59.9 | 12.1 |
| −3 5 2 | 1.8027 | 50.59 | 2 | 228.9 | 2.4 | 62.7 | 12.8 |
| −4 4 2 | 1.7946 | 50.84 | 2 | 214.6 | 2.1 | 46.1 | 6.9 |
| −4 2 4 | 1.7838 | 51.17 | 2 | 234.1 | 2.4 | 64.1 | 13.1 |
| 4 −4 3 | 1.7650 | 51.75 | 2 | 58.5 | 0.1 | 54.6 | 9.4 |
| 2 4 1 | 1.7589 | 51.95 | 2 | 70.1 | 0.2 | 52.3 | 8.5 |
| 3 1 3 | 1.7475 | 52.31 | 2 | 326.3 | 4.5 | 63.0 | 12.2 |
| 4 −2 3 | 1.7446 | 52.40 | 2 | 171.4 | 1.2 | 42.5 | 5.6 |
| 3 −5 5 | 1.7352 | 52.71 | 2 | 168.4 | 1.2 | 47.3 | 6.8 |
| 1 −5 7 | 1.7167 | 53.32 | 2 | 320.6 | 4.1 | 60.3 | 10.9 |
| 1 5 −7 | 1.7161 | 53.34 | 2 | 88.1 | 0.3 | 66.6 | 13.3 |
| −2 2 6 | 1.6899 | 54.23 | 2 | 60.4 | 0.1 | 41.3 | 5.0 |
| −1 5 3 | 1.6868 | 54.35 | 2 | 233.1 | 2.1 | 43.3 | 5.4 |
| 1 3 4 | 1.6856 | 54.38 | 2 | 292.8 | 3.3 | 70.2 | 14.3 |
| 3 3 1 | 1.6839 | 54.44 | 2 | 99.9 | 0.4 | 54.4 | 8.6 |
| 3 −7 2 | 1.6629 | 55.19 | 2 | 234.6 | 2.0 | 40.3 | 4.6 |
| −5 1 2 | 1.6514 | 55.61 | 2 | 260.4 | 2.5 | 47.1 | 6.2 |
| 0 6 −7 | 1.6505 | 55.64 | 2 | 80.5 | 0.2 | 46.2 | 6.0 |
| 4 −4 4 | 1.6495 | 55.68 | 2 | 76.1 | 0.2 | 54.3 | 8.2 |
| 3 1 −7 | 1.6476 | 55.75 | 2 | 254.5 | 2.4 | 40.4 | 4.5 |
| 1 3 −8 | 1.6457 | 55.82 | 2 | 275.8 | 2.8 | 66.0 | 12.1 |
| 2 6 −4 | 1.6315 | 56.35 | 2 | 430.1 | 6.6 | 51.3 | 7.2 |
| 5 −3 1 | 1.6154 | 56.96 | 2 | 122.7 | 0.5 | 66.7 | 12.0 |
| 4 −6 3 | 1.6154 | 56.96 | 2 | 137.8 | 0.7 | 66.3 | 11.8 |
| 3 −3 6 | 1.5915 | 57.89 | 2 | 157.7 | 0.8 | 50.6 | 6.7 |
| 2 −8 3 | 1.5525 | 59.50 | 2 | 250.9 | 2.0 | 53.2 | 7.1 |
| 4 2 1 | 1.5507 | 59.57 | 2 | 169.0 | 0.9 | 52.0 | 6.8 |
| 5 1 −3 | 1.5402 | 60.02 | 2 | 259.1 | 2.1 | 49.2 | 6.0 |
| 4 −4 5 | 1.5269 | 60.59 | 2 | 150.5 | 0.7 | 50.6 | 6.3 |
| −1 7 1 | 1.5116 | 61.27 | 2 | 262.4 | 2.0 | 51.8 | 6.4 |
| −4 6 2 | 1.4965 | 61.96 | 2 | 242.1 | 1.7 | 46.2 | 5.0 |
| −2 2 7 | 1.4922 | 62.16 | 2 | 184.7 | 1.0 | 51.5 | 6.3 |
| −5 3 4 | 1.4846 | 62.51 | 2 | 253.4 | 1.8 | 47.7 | 5.3 |
| 4 2 −7 | 1.4749 | 62.97 | 2 | 263.3 | 1.9 | 53.2 | 6.5 |
| 5 1 0 | 1.4621 | 63.59 | 2 | 273.2 | 2.0 | 46.0 | 4.8 |

### Limits

As a test, six supercells were drawn from the harmonic phonons' own distribution of displacements, with zero-point motion. This is the rms force that the harmonic constants miss in them, as a share of the whole, at the first of 100, 300 and 600 K where it passes 40%. A large share need not shift an element's mean frequency much.

| T (K) | All atoms of S29 | H | Sc | Fe | Co | Ga | Cs |
| --- | --- | --- | --- | --- | --- | --- | --- |
| 100 | 39% | 39% | 35% | 38% | 37% | 46% | 45% |
| 300 | 49% | 50% | 38% | 50% | 34% | 59% | 52% |

Texture, absorption, anomalous scattering and diffuse scattering are left out. The neutron pattern is the nuclei's alone, with no magnetic lines. In S29 49% of the rms force at 300 K isn't harmonic, so its values at that temperature and above are rough. For Ga in S29 46% of the rms force isn't harmonic at 100 K, so that element's motion is rough from there. No separate long-range electric term is added to the phonons, so the splitting of longitudinal from transverse optical modes is missing at Γ and rough near it. Ordinary hydrogen gives neutrons a large incoherent background, and the deuteride's strengths would differ. Fluorescence from Co and Fe would raise the background at this wavelength (copper Kα₁).
